# Simulated properties of Ra2HoIn2I13, polymorph F1

The nominal charges in Ra2HoIn2I13 are Ra +2, Ho +3, In +3 and I -1. A structure search gave the polymorphs and their orderings their names. PET-MAD and PET-OMat are open learned potentials, and are named wherever they're used. Our DFT code, like VASP, is a plane-wave DFT code. r²SCAN+EpsX is a hybrid whose share of exact exchange is set by the crystal's calculated ε∞. These logs supplement a report on the compound, whose other calculations supply the inputs that aren't derived here.

F1-1, one ordering of polymorph F1, as relaxed in r²SCAN+rVV10 with no U, in fractional coordinates:
P1; a 11.343, b 11.415, c 14.469, α 105.3, β 102.0, γ 102.0
Ra 0.666 0.617 0.371
Ra 0.938 0.925 0.197
Ra 0.194 0.164 0.939
Ra 0.387 0.362 0.672
Ho 0.981 0.978 0.525
Ho 0.482 0.539 0.006
In 0.732 0.290 0.563
In 0.758 0.060 0.925
In 0.250 0.835 0.052
In 0.251 0.534 0.419
I 0.404 0.753 0.417
I 0.117 0.158 0.436
I 0.848 0.806 0.614
I 0.745 0.950 0.371
I 0.221 0.053 0.687
I 0.796 0.353 0.406
I 0.705 0.086 0.106
I 0.506 0.117 0.519
I 0.581 0.964 0.751
I 0.025 0.763 0.384
I 0.923 0.207 0.658
I 0.258 0.072 0.175
I 0.436 0.402 0.437
I 0.922 0.289 0.952
I 0.557 0.670 0.872
I 0.386 0.427 0.154
I 0.220 0.454 0.869
I 0.741 0.600 0.140
I 0.266 0.859 0.874
I 0.201 0.570 0.601
I 0.056 0.667 0.069
I 0.061 0.398 0.254
I 0.515 0.291 0.903
I 0.467 0.792 0.145
I 0.731 0.490 0.715
I 0.924 0.908 0.932
Ra has 8 or 9 I at 3.53–4.01 Å; Ho has 6 I at 2.91–3.11 Å; In has 4 I at 2.67–2.82 Å.
By those neighbours, the Ra polyhedra share corners, edges and faces with one another and form sheets; no two Ho share an anion; no two In share an anion. All the bonds between cations and anions together form a three-dimensional network.

A calculation below may use another cell or other axes, or relax the structure again.

## Magnetism of Ra2HoIn2I13, polymorph F1

These runs look for the magnetic ground state. They fix a Hubbard U, try several fillings of the open shells, and go on to compare spin orders where there are any to compare.

Starting structure, polymorph F1 (state F1-1), as r²SCAN+rVV10 relaxed it
atoms  volume (Å³ an atom)
36     47.152

Our DFT code, linear response in r²SCAN+U, polymorph F1, in a first state, with U in = Ho 4.0 eV, cell repeated 1×1×1
Crystal: 36 atoms, lattice volume = 1697.479 Å³
The response gave no U.

Mean energy of the shell's filled levels (eV), polymorph F1, and the U at which r²SCAN+U meets HSE06: U in + (HSE06 − at U in) / (at U in + 1 − at U in)
element  measured from                      HSE06   at U in  at U in + 1  U (eV)
Ho       the mean of the filled I p levels  -4.876  -4.919   -5.487       3.92

Our DFT code, linear response in r²SCAN+U, polymorph F1, in the lowest state of the search below, with U in = Ho 3.92 eV, cell repeated 1×1×1
Crystal: 36 atoms, lattice volume = 1697.479 Å³
Ho (atom 30 and its equivalents): n₀ = 10.0076, χ₀ = -0.0293 eV⁻¹, χ = -0.0286 eV⁻¹, U = 0.884 eV
Ho (atom 31 and its equivalents): n₀ = 10.0090, χ₀ = -0.0303 eV⁻¹, χ = -0.0294 eV⁻¹, U = 0.938 eV

Mean energy of the shell's filled levels (eV), polymorph F1, and the U at which r²SCAN+U meets HSE06: U in + (HSE06 − at U in) / (at U in + 1 − at U in)
element  measured from                      HSE06   at U in  at U in + 1  U (eV)
Ho       the mean of the filled I p levels  -4.876  -4.767   -5.363       4.1

U by element, polymorph F1. The U used comes from the state before the last search, as the mean over that element's sites, and the last column is how far it moves when recalculated in that search's lowest state
element  U used (eV)  from              change (eV)
Ho       3.92         matched to HSE06  0.18

Occupation-matrix control in r²SCAN+U, polymorph F1, Ho with 10 electrons: 63 of 63 starts converged (its two orbital bases give 63 distinct high-spin fillings), and the lowest 10 are listed.

start                                                                          above lowest (eV an ion)  gap (eV)  moments (μB)
↑ z3 xz2 yz2 z(x2-y2) xyz x(x2-3y2) y(3x2-y2), ↓ xz2 z(x2-y2) xyz              0.0000                    2.48      Ho +4.01,+4.01
↑ z3 xz2 yz2 z(x2-y2) xyz x(x2-3y2) y(3x2-y2), ↓ xz2 z(x2-y2) y(3x2-y2)        0.0003                    2.49      Ho +4.01,+4.01
↑ z3 xz2 yz2 z(x2-y2) xyz x(x2-3y2) y(3x2-y2), ↓ z3 xz2 y(3x2-y2)              0.0003                    2.49      Ho +4.01,+4.01
↑ z3 xz2 yz2 z(x2-y2) xyz x(x2-3y2) y(3x2-y2), ↓ yz2 z(x2-y2) x(x2-3y2)        0.0020                    2.48      Ho +4.01,+4.01
↑ z3 xz2 yz2 z(x2-y2) xyz x(x2-3y2) y(3x2-y2), ↓ z3 yz2 x(x2-3y2)              0.0021                    2.48      Ho +4.01,+4.01
↑ x3 y3 z3 x(y2-z2) y(z2-x2) z(x2-y2) xyz, ↓ x(y2-z2) y(z2-x2) z(x2-y2)        0.0228                    2.35      Ho +4.01,+4.00
↑ z3 xz2 yz2 z(x2-y2) xyz x(x2-3y2) y(3x2-y2), ↓ xz2 yz2 z(x2-y2)              0.0228                    2.35      Ho +4.01,+4.00
↑ z3 xz2 yz2 z(x2-y2) xyz x(x2-3y2) y(3x2-y2), ↓ z(x2-y2) x(x2-3y2) y(3x2-y2)  0.0228                    2.35      Ho +4.01,+4.00
↑ x3 y3 z3 x(y2-z2) y(z2-x2) z(x2-y2) xyz, ↓ z3 x(y2-z2) xyz                   0.0791                    2.22      Ho +4.02,+4.02
↑ x3 y3 z3 x(y2-z2) y(z2-x2) z(x2-y2) xyz, ↓ x3 z(x2-y2) xyz                   0.0791                    2.22      Ho +4.02,+4.02

The routes to the ground state at that U, polymorph F1. Each is named for its start, which the run is free to leave. The fillings tried have the nominal charge's count of electrons, or one within an electron of it. Where none of them beat the state that the search began with, an element's lowest filling is that state's
route                          E (eV)         gap (eV)  moments (μB)
lowest of all                  -302356.2062   2.48      Ho +4.01,+4.01
each element's lowest filling  -302356.2062   2.478     Ho +4.01,+4.01
Our code's search              -302354.65702  0.281     Ho -4.01,+2.28
U-ramping                      not converged            none

Unlike fillings after relaxation of the cell and atoms in r²SCAN+U+D4, polymorph F1. The spin orders are calculated on filling 1
state      atoms  volume (Å³ an atom)  space group  E (eV)         gap (eV)  moments (μB)
filling 1  36     48.349               P1           -302359.86063  2.469     Ho +4.01,+4.01
filling 2  36     48.321               P1           -302359.81494  2.35      Ho +4.01,+4.00

The same in HSE06+D4, polymorph F1
state      E (eV)         gap (eV)  moments (μB)
filling 1  -301999.38064  3.15      Ho +4.00,+4.00
filling 2  -301999.37783  3.141     Ho +4.00,+4.00

The primitive cell to which the supercells and wavevectors below refer, and its spins, polymorph F1
a =   2.8114 -11.1135   0.2228  (Å; length 11.466)
b = -11.5044  -0.3522  -0.0327  (Å; length 11.510)
c =   3.6366   3.7327 -13.5682  (Å; length 14.535)
element  fractional position   moment (μB)
Ho       0.9781 0.9804 0.5248  +4.01
Ho       0.4806 0.5370 0.0038  +4.01

Collinear spin orders in r²SCAN+U, polymorph F1, with the occupation matrices held (which in tests changed such energies by up to about a third): the lowest 14 of 19, each against parallel spins in its own supercell (rows of the matrix on the primitive cell)
supercell    spins  above parallel (meV a primitive cell)  gap (eV)
100/010/001  ud     -0.040                                 2.47
100/011/002  uddu   -0.040                                 2.47
110/020/001  uddu   -0.038                                 2.47
101/010/002  uddu   -0.038                                 2.47
200/010/001  uddu   -0.024                                 2.48
101/011/002  uddu   -0.022                                 2.48
100/020/001  uddu   -0.021                                 2.47
101/011/002  uuud   -0.020                                 2.47
100/010/002  uddu   -0.020                                 2.47
100/011/002  uuud   -0.020                                 2.47
101/010/002  uuud   -0.020                                 2.47
100/010/002  uuud   -0.020                                 2.47
100/020/001  uudd   -0.019                                 2.47
200/010/001  uudd   -0.019                                 2.47

The order that is called the lowest from here on, polymorph F1
ud in 100/010/001

Heisenberg fit, E = −Σ J s·s′ over pairs of unit spins within 12.99 Å, polymorph F1: 19 orders, rms energy 0.024 meV, rms miss of an order that is left out 0.002 meV
pair   distance (Å)  pairs a cell  J (meV)  error (meV)
Ho–Ho  8.12–8.12     1             -0.011   0.000
Ho–Ho  8.22–8.22     1             -0.009   0.000
Ho–Ho  11.05–11.05   1             0.000    0.000
Ho–Ho  11.29–11.29   1             0.000    0.000
Ho–Ho  11.36–11.36   1             -0.000   0.000
Ho–Ho  11.46–11.47   3             -0.000   0.000
Ho–Ho  11.51–11.51   2             0.000    0.000
Ho–Ho  12.40–12.40   1             -0.000   0.000
Ho–Ho  12.59–12.59   1             -0.000   0.000

Our DFT code, HSE06, polymorph F1, the lowest order, run in supercell 100/011/002
Crystal: 72 atoms, lattice volume = 3481.127 Å³
Magnetization: 0.0000 μB (616.0000 up, 616.0000 down)
Absolute magnetization: 16.3303 μB (∫|ρ↑−ρ↓|, with the PAW one-centre terms)
E sigma→0 (E₀):  -603979.948873 eV

Our DFT code, HSE06, polymorph F1, a rival (uddu in 100/011/002), run in supercell 100/011/002
Crystal: 72 atoms, lattice volume = 3481.127 Å³
Magnetization: 0.0000 μB (616.0000 up, 616.0000 down)
Absolute magnetization: 16.3301 μB (∫|ρ↑−ρ↓|, with the PAW one-centre terms)
E sigma→0 (E₀):  -603979.948880 eV

That rival above the lowest order, polymorph F1. It is the closest among the orders that fit one supercell with the lowest, kept their moments before the hybrid and differ from it in the fitted pairs' alignments. The hybrid's difference is rounded to a hundredth of a meV
functional  meV a primitive cell
r²SCAN+U    0.000
HSE06       -0.000

No Monte Carlo for polymorph F1, as the fit doesn't determine the couplings: the orders' rms energy is under a tenth of a meV
range of the orders' energies, a spin, over k_B (K): 0.232

The lowest order after its own relaxation in r²SCAN+U+D4, polymorph F1
state         atoms  volume (Å³ an atom)  space group  E (eV)         gap (eV)  moments (μB)
lowest order  36     48.349               P1           -302359.86067  2.471     Ho +4.01,-4.01



Our DFT code, the run with spin–orbit coupling, polymorph F1. Fully relativistic potentials give this energy a zero of its own.
r²SCAN+U gives a shell that isn't half full too little orbital moment, in an f shell by several times, so its orbital and total moments here are unreliable
Magnetization: |M| = 7.9000 μB,  M = (-7.9000, -0.0002, +0.0003) μB
E sigma→0 (E₀):  -301609.151326 eV
--- Hubbard shell moments (per corrected site; Tr N in electrons; μ in μ_B) ---
  shell 0 (Ho): Tr N=10.0069  μ_S=(-3.8853, -0.0002, +0.0001)  μ_L=(-1.0669, -0.0034, +0.0009)  μ=(-4.9522, -0.0036, +0.0009)
  shell 1 (Ho): Tr N=10.0086  μ_S=(-3.8841, -0.0001, +0.0002)  μ_L=(-1.0667, -0.0018, +0.0027)  μ=(-4.9508, -0.0019, +0.0029)

Our DFT code, high-frequency dielectric tensor by linear response in HSE06, polymorph F1, and the hybrid's share of exact exchange
  3.511    0.055   -0.013
  0.055    3.595   -0.000
 -0.013   -0.000    3.520
3 / trace = 3 / 10.626 = 0.282
Our DFT code warned that the k-mesh looks too coarse for this response.

On the structure relaxed in r2SCAN+EpsX+D4, polymorph F1 (36 atoms, P1, 47.682 Å³ an atom). The gaps are between the points of a coarse k-mesh, and so are upper limits
method and order                E (eV)         gap (eV)  net moment (μB)  moments (μB)
r2SCAN+EpsX+D4, lowest order    -302345.04901  4.454     0.0              Ho +4.02,-4.02
r2SCAN+EpsX+D4, parallel spins  -302345.04895  4.449     8.0              Ho +4.02,+4.02
HSE06+D4, lowest order          -301999.46726  3.284     0.0              Ho +4.00,-4.00

The lowest order's own cell after that relaxation, and its moments over 0.3 μB, polymorph F1
a =   2.7841 -11.0836   0.2170  (Å; length 11.430)
b = -11.4067  -0.3551  -0.0416  (Å; length 11.412)
c =   3.5966   3.7152 -13.5256  (Å; length 14.480)
element  fractional position   moment (μB)
Ho       0.9774 0.9777 0.5258  +4.02
Ho       0.4802 0.5384 0.0034  -4.02

### Limits

An order is the lowest only among the collinear ones that were tried, and on the one state of the open shells that they started from. Any temperature is for classical spins with fitted couplings. For an open f shell that isn't half filled, those leave out the shell's large anisotropy, and the temperature is no prediction.

## Charges and bonding of Ra2HoIn2I13 in polymorph F1

Values are for ordering F1-1 (P1) alone. It stands for 100% of this polymorph's weight at 300 K, which includes any orderings that have no DFT of their own.

Bader's analysis divides space at the surfaces across which the electron density has no gradient, so that each nucleus has a basin. The basins were found in the density of all electrons, rebuilt from the projector-augmented waves, with the weights of Yu and Trinkle in critic2. The smooth valence density was then added up in them, since a grid can't resolve the cusps at the nuclei.

The cell has 36 atoms, and these vectors in Å, which fix the axes x, y and z and all fractional coordinates: a₁ = (11.4083, 0.3934, -0.0146); a₂ = (-2.7439, 11.0040, -0.2277); a₃ = (-3.6751, -3.7353, 13.4864). The 4f electrons of Ho are kept in the core, so their levels, moments and transitions are left out. The density is that of r²SCAN+rVV10 in VASP at 600 eV, on a 2×2×2 mesh of k-points, and is tabulated on a grid of 180×180×216 points.

```
       N       E                     dE             d eps       ncg     rms          rms(c)
DAV:   1    -0.108959610382E+04   -0.10896E+04   -0.10189E+01  5272   0.135E+01    0.602E+00
DAV:   2    -0.108955245525E+04    0.43649E-01   -0.84050E-01  5760   0.911E+00    0.442E+00
DAV:   3    -0.108953807182E+04    0.14383E-01   -0.24662E-01  5760   0.313E+00    0.236E+00
DAV:   4    -0.108954218854E+04   -0.41167E-02   -0.66755E-02  5760   0.216E+00    0.101E+00
DAV:   5    -0.108954332324E+04   -0.11347E-02   -0.14293E-02  5760   0.965E-01    0.735E-01
DAV:   6    -0.108954304646E+04    0.27677E-03   -0.40326E-03  5760   0.546E-01    0.382E-01
DAV:   7    -0.108954301053E+04    0.35931E-04   -0.34275E-03  5760   0.357E-01    0.315E-01
DAV:   8    -0.108954305108E+04   -0.40548E-04   -0.10389E-03  5736   0.259E-01    0.103E-01
DAV:   9    -0.108954308209E+04   -0.31011E-04   -0.28552E-04  3528   0.115E-01    0.114E-01
DAV:  10    -0.108954309250E+04   -0.10409E-04   -0.12470E-04  2784   0.816E-02    0.107E-01
DAV:  11    -0.108954309248E+04    0.17284E-07   -0.12840E-04  3256   0.913E-02    0.655E-02
DAV:  12    -0.108954311281E+04   -0.20324E-04   -0.21090E-04  4320   0.811E-02    0.751E-02
DAV:  13    -0.108954311156E+04    0.12449E-05   -0.22764E-05  2496   0.639E-02
   1 F= -.10895431E+04 E0= -.10895431E+04  d E =-.827403E-27
```

This is critic2's table, with the atoms in order of atomic number. Volumes are in bohr³, each of 0.14818 Å³. The last column has the valence electrons in each basin, and the columns cp, ncp and mult, which label the sites, aren't used. Nor are Pop and Lap, the sums of the whole density and its Laplacian, which the cusps spoil.

```
* Integrated atomic properties
# Integrable properties 1 to 4
# Id   cp   ncp   Name  Z   mult     Volume            Pop             Lap          electrons
  1    1    1      In   49  --   1.44042969E+02  4.62270851E+01  9.81871520E-02  1.18655990E+01
  2    2    2      In   49  --   1.43952351E+02  4.64034589E+01  1.10791055E+00  1.18609240E+01
  3    3    3      In   49  --   1.42846986E+02  4.70925262E+01  2.94864765E+00  1.18798148E+01
  4    4    4      In   49  --   1.42009084E+02  4.62349022E+01 -4.05635903E-01  1.18593131E+01
  5    5    5      I    53  --   3.86984699E+02  5.19479333E+01 -3.14654001E+00  7.47515409E+00
  6    6    6      I    53  --   3.53679882E+02  5.26832309E+01 -4.88450464E+00  7.70769131E+00
  7    7    7      I    53  --   4.12618903E+02  5.23101092E+01  2.14945526E+00  7.66882990E+00
  8    8    8      I    53  --   3.35048031E+02  6.07843528E+01 -5.24606963E+00  7.69146771E+00
  9    9    9      I    53  --   3.55674124E+02  5.18281285E+01  9.79093741E+00  7.68044176E+00
  10   10   10     I    53  --   4.06021917E+02  5.17166065E+01  3.65726347E+00  7.46652777E+00
  11   11   11     I    53  --   4.15668262E+02  5.20396301E+01  3.43594779E-01  7.49305977E+00
  12   12   12     I    53  --   3.70832284E+02  1.02656916E+02  2.45392337E+01  7.44995293E+00
  13   13   13     I    53  --   3.93121076E+02  5.15470896E+01  1.35652125E+00  7.37715623E+00
  14   14   14     I    53  --   3.67785219E+02  5.20022759E+01 -3.75221969E-01  7.68077554E+00
  15   15   15     I    53  --   3.46844090E+02  5.76604795E+01  2.30813704E+00  7.50559308E+00
  16   16   16     I    53  --   3.95969927E+02  5.21215284E+01 -2.32729477E+00  7.52293537E+00
  17   17   17     I    53  --   3.39084809E+02  5.18193656E+01 -2.74891347E+01  7.57486607E+00
  18   18   18     I    53  --   3.69973636E+02  5.19162409E+01 -2.07257189E+00  7.48592595E+00
  19   19   19     I    53  --   3.64520697E+02  5.18638972E+01 -9.66854906E-01  7.65035411E+00
  20   20   20     I    53  --   3.65419653E+02  5.22480550E+01 -1.22346206E+00  7.70711428E+00
  21   21   21     I    53  --   3.52183787E+02  5.21781061E+01  2.65527306E+00  7.68951862E+00
  22   22   22     I    53  --   3.64513395E+02  5.21229809E+01  1.07780520E+01  7.68456340E+00
  23   23   23     I    53  --   3.79200530E+02  5.19480045E+01  7.74148808E-02  7.42516457E+00
  24   24   24     I    53  --   4.16652255E+02  5.20861201E+01 -3.59702667E+00  7.47250492E+00
  25   25   25     I    53  --   3.75148741E+02  6.48187767E+01  1.45865462E+01  7.42850723E+00
  26   26   26     I    53  --   3.79767229E+02  5.49060682E+01 -9.35507319E+00  7.41453595E+00
  27   27   27     I    53  --   3.65110857E+02  5.20267748E+01 -4.50418267E-01  7.68238943E+00
  28   28   28     I    53  --   3.32706194E+02  5.17917979E+01  1.30846319E+00  7.48593305E+00
  29   29   29     I    53  --   4.15130650E+02  5.16679193E+01  3.07574673E-01  7.45675140E+00
  30   30   30     I    53  --   3.55174668E+02  5.16318970E+01 -6.89490916E+00  7.56871178E+00
  31   31   31     Ho   67  --   1.13761129E+02  6.22205990E+01 -8.46463191E-02  7.17608166E+00
  32   32   32     Ho   67  --   1.13622978E+02  6.32709259E+01  3.65873035E-01  7.18217512E+00
  33   33   33     Ra   88  --   2.35224995E+02  9.72839824E+01 -1.41008151E+01  8.43356519E+00
  34   34   34     Ra   88  --   2.38907122E+02  8.10165785E+01  2.86836675E+00  8.42803497E+00
  35   35   35     Ra   88  --   2.36992898E+02  8.60123966E+01  5.95988241E-01  8.43363252E+00
  36   36   36     Ra   88  --   2.28956097E+02  8.37025664E+01  7.76738973E-01  8.43443313E+00
------------------------------------------------------------------------------------------------
  Sum                            1.14551521E+04  2.09178931E+03  3.78278520E-11  2.92000000E+02
```

critic2 took 39.1 s, reading the grids included, with 16 threads (AMD EPYC).

The basins hold 292.000 of the cell's 292 valence electrons, and fill 1697.48 of its 1697.48 Å³. An atom's charge is the valence count that the calculation gives it, less the electrons N in its basin. Its radius is that of a sphere of the basin's volume.

| Site | Atoms | Fractional position | Valence | N | Charge (e) | Volume (Å³) | Radius (Å) |
| --- | --- | --- | --- | --- | --- | --- | --- |
| Ra1 | 1 | 0.383 0.334 0.629 | 10 | 8.434 | +1.566 | 34.86 | 2.03 |
| Ra2 | 1 | 0.075 0.062 0.803 | 10 | 8.428 | +1.572 | 35.40 | 2.04 |
| Ra3 | 1 | 0.836 0.806 0.061 | 10 | 8.434 | +1.566 | 35.12 | 2.03 |
| Ra4 | 1 | 0.638 0.613 0.328 | 10 | 8.434 | +1.566 | 33.93 | 2.01 |
| Ho1 | 1 | 0.022 0.019 0.475 | 9 | 7.176 | +1.824 | 16.86 | 1.59 |
| Ho2 | 1 | 0.461 0.518 0.994 | 9 | 7.182 | +1.818 | 16.84 | 1.59 |
| In1 | 1 | 0.710 0.268 0.437 | 13 | 11.866 | +1.134 | 21.34 | 1.72 |
| In2 | 1 | 0.940 0.242 0.075 | 13 | 11.861 | +1.139 | 21.33 | 1.72 |
| In3 | 1 | 0.165 0.750 0.948 | 13 | 11.880 | +1.120 | 21.17 | 1.72 |
| In4 | 1 | 0.466 0.749 0.581 | 13 | 11.859 | +1.141 | 21.04 | 1.71 |
| I1 | 1 | 0.247 0.596 0.583 | 7 | 7.475 | -0.475 | 57.35 | 2.39 |
| I2 | 1 | 0.842 0.883 0.564 | 7 | 7.708 | -0.708 | 52.41 | 2.32 |
| I3 | 1 | 0.194 0.152 0.386 | 7 | 7.669 | -0.669 | 61.14 | 2.44 |
| I4 | 1 | 0.050 0.255 0.629 | 7 | 7.691 | -0.691 | 49.65 | 2.28 |
| I5 | 1 | 0.947 0.779 0.313 | 7 | 7.680 | -0.680 | 52.71 | 2.33 |
| I6 | 1 | 0.647 0.204 0.594 | 7 | 7.466 | -0.466 | 60.17 | 2.43 |
| I7 | 1 | 0.914 0.295 0.894 | 7 | 7.493 | -0.493 | 61.60 | 2.45 |
| I8 | 1 | 0.883 0.494 0.481 | 7 | 7.450 | -0.450 | 54.95 | 2.36 |
| I9 | 1 | 0.036 0.419 0.249 | 7 | 7.377 | -0.377 | 58.25 | 2.40 |
| I10 | 1 | 0.237 0.975 0.616 | 7 | 7.681 | -0.681 | 54.50 | 2.35 |
| I11 | 1 | 0.793 0.077 0.342 | 7 | 7.506 | -0.506 | 51.40 | 2.31 |
| I12 | 1 | 0.928 0.742 0.825 | 7 | 7.523 | -0.523 | 58.68 | 2.41 |
| I13 | 1 | 0.598 0.564 0.563 | 7 | 7.575 | -0.575 | 50.25 | 2.29 |
| I14 | 1 | 0.711 0.078 0.048 | 7 | 7.486 | -0.486 | 54.82 | 2.36 |
| I15 | 1 | 0.330 0.443 0.128 | 7 | 7.650 | -0.650 | 54.02 | 2.35 |
| I16 | 1 | 0.573 0.614 0.847 | 7 | 7.707 | -0.707 | 54.15 | 2.35 |
| I17 | 1 | 0.546 0.780 0.131 | 7 | 7.689 | -0.689 | 52.19 | 2.32 |
| I18 | 1 | 0.400 0.259 0.860 | 7 | 7.685 | -0.685 | 54.02 | 2.34 |
| I19 | 1 | 0.141 0.734 0.126 | 7 | 7.425 | -0.425 | 56.19 | 2.38 |
| I20 | 1 | 0.430 0.799 0.399 | 7 | 7.473 | -0.473 | 61.74 | 2.45 |
| I21 | 1 | 0.333 0.944 0.931 | 7 | 7.428 | -0.428 | 55.59 | 2.37 |
| I22 | 1 | 0.602 0.939 0.746 | 7 | 7.415 | -0.415 | 56.28 | 2.38 |
| I23 | 1 | 0.709 0.485 0.097 | 7 | 7.682 | -0.682 | 54.10 | 2.35 |
| I24 | 1 | 0.208 0.533 0.855 | 7 | 7.486 | -0.486 | 49.30 | 2.27 |
| I25 | 1 | 0.510 0.269 0.285 | 7 | 7.457 | -0.457 | 61.52 | 2.45 |
| I26 | 1 | 0.092 0.076 0.068 | 7 | 7.569 | -0.569 | 52.63 | 2.32 |

For an error bar the charges were found again in r²SCAN with lighter settings: 500 eV, a 1×1×1 mesh, a grid of 144×144×180 points and no rVV10.

```
* Integrated atomic properties
# Integrable properties 1 to 4
# Id   cp   ncp   Name  Z   mult     Volume            Pop             Lap          electrons
  1    1    1      In   49  --   1.43995659E+02  4.56645343E+01 -1.59650353E-01  1.18646910E+01
  2    2    2      In   49  --   1.43983304E+02  4.57410376E+01  1.05662578E+00  1.18611837E+01
  3    3    3      In   49  --   1.42543169E+02  4.63789716E+01  3.04768901E+00  1.18745067E+01
  4    4    4      In   49  --   1.41913951E+02  4.60527385E+01 -1.58358859E+00  1.18559360E+01
  5    5    5      I    53  --   3.86931170E+02  5.22266745E+01  5.96567476E+00  7.47780728E+00
  6    6    6      I    53  --   3.53657548E+02  5.17677369E+01 -1.60320039E+00  7.70804821E+00
  7    7    7      I    53  --   4.12827854E+02  5.22825820E+01 -3.56794722E-02  7.66962867E+00
  8    8    8      I    53  --   3.35110388E+02  5.19784098E+01 -6.27898670E+00  7.69540975E+00
  9    9    9      I    53  --   3.55933118E+02  5.19680113E+01  4.37746437E+00  7.68431982E+00
  10   10   10     I    53  --   4.05865166E+02  5.23070972E+01  6.78632708E+00  7.46631815E+00
  11   11   11     I    53  --   4.15828115E+02  5.11175650E+01 -1.01859913E+00  7.49428730E+00
  12   12   12     I    53  --   3.70768758E+02  5.19817998E+01  1.58566225E-02  7.45460054E+00
  13   13   13     I    53  --   3.93143118E+02  5.14590641E+01 -3.44758240E-01  7.37495782E+00
  14   14   14     I    53  --   3.67662386E+02  5.23530928E+01  3.65755043E+00  7.68290411E+00
  15   15   15     I    53  --   3.46888263E+02  5.16879903E+01  1.08683188E+00  7.50602758E+00
  16   16   16     I    53  --   3.96015131E+02  5.09783338E+01  1.94106142E+00  7.52240003E+00
  17   17   17     I    53  --   3.39095756E+02  5.18696315E+01  1.02418852E+01  7.57660596E+00
  18   18   18     I    53  --   3.69938295E+02  5.10655233E+01 -1.41242768E+00  7.48665590E+00
  19   19   19     I    53  --   3.64394598E+02  5.17603802E+01 -5.51083318E-02  7.65008011E+00
  20   20   20     I    53  --   3.65800004E+02  5.08173624E+01  9.72788519E-01  7.70854574E+00
  21   21   21     I    53  --   3.52202756E+02  5.10148595E+01 -9.55709515E-01  7.69295337E+00
  22   22   22     I    53  --   3.64664673E+02  5.14987107E+01  1.70388600E+01  7.68949026E+00
  23   23   23     I    53  --   3.78941123E+02  5.12055816E+01 -7.69688043E+00  7.42255288E+00
  24   24   24     I    53  --   4.16932565E+02  6.03636759E+01 -4.78847087E+00  7.47329268E+00
  25   25   25     I    53  --   3.74987924E+02  5.21990056E+01 -1.57098548E+00  7.43063116E+00
  26   26   26     I    53  --   3.79740746E+02  5.11562417E+01 -3.84737949E-01  7.41288398E+00
  27   27   27     I    53  --   3.64943515E+02  5.22968754E+01  2.20636599E+00  7.68413927E+00
  28   28   28     I    53  --   3.32710450E+02  5.57128061E+01  1.56491933E+00  7.48667966E+00
  29   29   29     I    53  --   4.15256629E+02  5.07007808E+01  8.38511373E-01  7.45529035E+00
  30   30   30     I    53  --   3.55183071E+02  5.44234194E+01  5.08644282E-01  7.56996728E+00
  31   31   31     Ho   67  --   1.13946991E+02  6.01100674E+01  1.40813853E-01  7.17653010E+00
  32   32   32     Ho   67  --   1.13860327E+02  6.05249067E+01 -4.48611830E-01  7.18362116E+00
  33   33   33     Ra   88  --   2.34747974E+02  1.05318655E+02 -2.59731415E+01  8.42529026E+00
  34   34   34     Ra   88  --   2.38984389E+02  8.07032685E+01  5.98530300E-01  8.42473673E+00
  35   35   35     Ra   88  --   2.36692887E+02  8.48773109E+01  5.11608434E-01  8.42643215E+00
  36   36   36     Ra   88  --   2.29060355E+02  9.11543700E+01 -8.24747218E+00  8.43059400E+00
------------------------------------------------------------------------------------------------
  Sum                            1.14551521E+04  2.02471907E+03 -2.29007924E-11  2.92000000E+02
```

critic2 took 12.3 s, reading the grids included, with 16 threads (AMD EPYC).

Then they were found with those settings in the hybrid HSE06.

```
       N       E                     dE             d eps       ncg     rms          rms(c)
DAV:   1    -0.124911298853E+03   -0.12491E+03   -0.52199E+00   656   0.146E+01    0.288E+00
DAV:   2    -0.124967526913E+03   -0.56228E-01   -0.43940E-01   704   0.228E+00    0.213E+00
DAV:   3    -0.124966892675E+03    0.63424E-03   -0.44030E-02   704   0.140E+00    0.161E+00
DAV:   4    -0.124964614250E+03    0.22784E-02   -0.83898E-03   432   0.589E-01    0.123E+00
DAV:   5    -0.124963330104E+03    0.12841E-02   -0.45727E-03   496   0.524E-01    0.912E-01
DAV:   6    -0.124962600728E+03    0.72938E-03   -0.80036E-04   272   0.369E-01    0.692E-01
DAV:   7    -0.124962188671E+03    0.41206E-03   -0.82796E-04   272   0.389E-01    0.523E-01
DAV:   8    -0.124961979272E+03    0.20940E-03   -0.85332E-04   272   0.426E-01    0.391E-01
DAV:   9    -0.124961898414E+03    0.80859E-04   -0.91864E-04   272   0.414E-01    0.305E-01
DAV:  10    -0.124961890613E+03    0.78008E-05   -0.91021E-04   272   0.444E-01    0.226E-01
DAV:  11    -0.124961925910E+03   -0.35297E-04   -0.89534E-04   272   0.427E-01    0.177E-01
DAV:  12    -0.124961982757E+03   -0.56848E-04   -0.85262E-04   272   0.436E-01    0.131E-01
DAV:  13    -0.124962048693E+03   -0.65935E-04   -0.79199E-04   272   0.414E-01    0.107E-01
DAV:  14    -0.124962116075E+03   -0.67382E-04   -0.72516E-04   240   0.406E-01
   1 F= -.12496212E+03 E0= -.12496212E+03  d E =-.278640E-31
```

```
* Integrated atomic properties
# Integrable properties 1 to 4
# Id   cp   ncp   Name  Z   mult     Volume            Pop             Lap          electrons
  1    1    1      In   49  --   1.43748328E+02  4.56546823E+01 -1.77022266E-01  1.18544356E+01
  2    2    2      In   49  --   1.43785042E+02  4.57326398E+01  1.04295971E+00  1.18524815E+01
  3    3    3      In   49  --   1.42316033E+02  4.63693881E+01  2.96447166E+00  1.18645684E+01
  4    4    4      In   49  --   1.41674799E+02  4.60433650E+01 -1.52045644E+00  1.18462454E+01
  5    5    5      I    53  --   3.87092065E+02  5.22288602E+01  5.06394019E+00  7.48074311E+00
  6    6    6      I    53  --   3.53495231E+02  5.17677765E+01 -1.47363779E+00  7.70781520E+00
  7    7    7      I    53  --   4.12886572E+02  5.22831731E+01  3.04356933E-01  7.67094080E+00
  8    8    8      I    53  --   3.34981251E+02  5.19783952E+01 -6.41725831E+00  7.69501630E+00
  9    9    9      I    53  --   3.55897317E+02  5.19687516E+01  4.44002153E+00  7.68489484E+00
  10   10   10     I    53  --   4.05874873E+02  5.23084740E+01  5.95073367E+00  7.46855302E+00
  11   11   11     I    53  --   4.16297434E+02  5.11190514E+01 -1.11135784E+00  7.49709333E+00
  12   12   12     I    53  --   3.70839079E+02  5.19834525E+01  1.50511595E-01  7.45676488E+00
  13   13   13     I    53  --   3.93458831E+02  5.14607499E+01 -3.21826405E-01  7.37798867E+00
  14   14   14     I    53  --   3.67609398E+02  5.23538217E+01  3.52240506E+00  7.68356492E+00
  15   15   15     I    53  --   3.46733898E+02  5.16892033E+01  9.60603263E-01  7.50748199E+00
  16   16   16     I    53  --   3.96369738E+02  5.09791460E+01  1.80292793E+00  7.52394690E+00
  17   17   17     I    53  --   3.39050340E+02  5.18709031E+01  9.16651088E+00  7.57767023E+00
  18   18   18     I    53  --   3.69956109E+02  5.10678963E+01 -1.24200570E+00  7.48971272E+00
  19   19   19     I    53  --   3.64478170E+02  5.17634701E+01 -6.01142746E-02  7.65340398E+00
  20   20   20     I    53  --   3.65694512E+02  5.08168653E+01  8.90174460E-01  7.70802369E+00
  21   21   21     I    53  --   3.52181841E+02  5.10152077E+01 -1.10096542E+00  7.69308743E+00
  22   22   22     I    53  --   3.64625967E+02  5.14984399E+01  1.66390724E+01  7.68918594E+00
  23   23   23     I    53  --   3.78991500E+02  5.12072570E+01 -7.48611425E+00  7.42488555E+00
  24   24   24     I    53  --   4.17221643E+02  6.03649512E+01 -5.06042107E+00  7.47550410E+00
  25   25   25     I    53  --   3.75058192E+02  5.22006071E+01 -1.58446252E+00  7.43286129E+00
  26   26   26     I    53  --   3.79997234E+02  5.11591988E+01 -4.73958205E-01  7.41658411E+00
  27   27   27     I    53  --   3.64854293E+02  5.22967566E+01  2.43898420E+00  7.68409295E+00
  28   28   28     I    53  --   3.32443302E+02  5.57132196E+01  1.51940512E+00  7.48754957E+00
  29   29   29     I    53  --   4.15685821E+02  5.07024527E+01  6.89580261E-01  7.45791866E+00
  30   30   30     I    53  --   3.55076295E+02  5.44238335E+01  2.54450051E-01  7.57074808E+00
  31   31   31     Ho   67  --   1.14424598E+02  6.01068622E+01  7.40514954E-02  7.17218280E+00
  32   32   32     Ho   67  --   1.14333962E+02  6.05216419E+01 -4.29597935E-01  7.17913006E+00
  33   33   33     Ra   88  --   2.34351063E+02  1.05322645E+02 -2.35670664E+01  8.42753024E+00
  34   34   34     Ra   88  --   2.38673925E+02  8.07068750E+01  1.12407919E+00  8.42673139E+00
  35   35   35     Ra   88  --   2.36350451E+02  8.48810621E+01  5.07467434E-01  8.42857119E+00
  36   36   36     Ra   88  --   2.28643019E+02  9.11577649E+01 -7.48044220E+00  8.43209071E+00
------------------------------------------------------------------------------------------------
  Sum                            1.14551521E+04  2.02471884E+03 -7.75468578E-12  2.92000000E+02
```

The error bar is the root of the sum of the squares of the two changes in each element's mean. It covers the settings and the choice between these two functionals, and not the choice of how to divide space.

| Element | First run (e) | Lighter settings (e) | HSE06 (e) | ± |
| --- | --- | --- | --- | --- |
| Ra | +1.568 | +1.573 | +1.571 | 0.006 |
| Ho | +1.821 | +1.820 | +1.824 | 0.004 |
| In | +1.134 | +1.136 | +1.146 | 0.010 |
| I | -0.556 | -0.557 | -0.558 | 0.002 |

Hirshfeld's rule divides space otherwise. It shares the density at each point among the atoms in proportion to their free, neutral densities, and usually gives smaller charges. Here it was applied to the smooth valence density of the first run.

```
* Integrated atomic properties
# Integrable properties 1 to 4
# Id   cp   ncp   Name  Z   mult     Volume            Pop             Lap          electrons
  1    1    1      In   49  --   2.47687701E+02  4.70662235E+01  7.60021617E-01  1.26700526E+01
  2    2    2      In   49  --   2.41703898E+02  4.72515916E+01  7.44475246E-01  1.26747950E+01
  3    3    3      In   49  --   2.41134411E+02  4.79196633E+01  6.89029478E-01  1.26719387E+01
  4    4    4      In   49  --   2.37714994E+02  4.70831157E+01  7.62160078E-01  1.26733420E+01
  5    5    5      I    53  --   3.33934561E+02  5.15860786E+01 -4.65150292E-01  7.12684287E+00
  6    6    6      I    53  --   2.89992839E+02  5.21517655E+01 -8.55357241E-01  7.19264450E+00
  7    7    7      I    53  --   3.42387966E+02  5.18311678E+01 -7.09635436E-01  7.20370564E+00
  8    8    8      I    53  --   2.80916818E+02  6.02403221E+01 -8.61720856E-01  7.16494809E+00
  9    9    9      I    53  --   2.93052387E+02  5.12870303E+01 -8.63097895E-01  7.15665158E+00
  10   10   10     I    53  --   3.40321158E+02  5.13425367E+01 -4.95188255E-01  7.10621240E+00
  11   11   11     I    53  --   3.53852999E+02  5.16614696E+01 -4.96808231E-01  7.12828171E+00
  12   12   12     I    53  --   3.26292253E+02  1.02303986E+02 -4.59638562E-01  7.11057652E+00
  13   13   13     I    53  --   3.56017226E+02  5.12976582E+01 -2.26168232E-01  7.13767138E+00
  14   14   14     I    53  --   3.02611128E+02  5.14771858E+01 -8.05865447E-01  7.17094700E+00
  15   15   15     I    53  --   2.97308516E+02  5.72298933E+01 -5.63278894E-01  7.08936195E+00
  16   16   16     I    53  --   3.29416350E+02  5.16667329E+01 -6.52268479E-01  7.08488321E+00
  17   17   17     I    53  --   2.81427538E+02  5.13423831E+01 -7.26995828E-01  7.11654112E+00
  18   18   18     I    53  --   3.22120061E+02  5.15443945E+01 -4.77285307E-01  7.12791192E+00
  19   19   19     I    53  --   3.06755983E+02  5.14018504E+01 -6.73720050E-01  7.20069169E+00
  20   20   20     I    53  --   2.94711270E+02  5.17055575E+01 -8.73456070E-01  7.18204236E+00
  21   21   21     I    53  --   2.95966413E+02  5.16404518E+01 -8.34439658E-01  7.16865654E+00
  22   22   22     I    53  --   2.97428077E+02  5.15775230E+01 -8.73996598E-01  7.15704527E+00
  23   23   23     I    53  --   3.31492332E+02  5.15907498E+01 -4.36364567E-01  7.08257776E+00
  24   24   24     I    53  --   3.61818451E+02  5.17169454E+01 -4.78463649E-01  7.11694973E+00
  25   25   25     I    53  --   3.29257183E+02  6.44669840E+01 -4.35893240E-01  7.09114772E+00
  26   26   26     I    53  --   3.35317195E+02  5.46275420E+01 -3.02955393E-01  7.14599989E+00
  27   27   27     I    53  --   3.00858499E+02  5.14906763E+01 -8.31701563E-01  7.16272912E+00
  28   28   28     I    53  --   2.89807902E+02  5.13675519E+01 -5.30252698E-01  7.07675385E+00
  29   29   29     I    53  --   3.60026839E+02  5.13106087E+01 -4.50814164E-01  7.11336874E+00
  30   30   30     I    53  --   2.98502308E+02  5.11566816E+01 -7.06920299E-01  7.11103669E+00
  31   31   31     Ho   67  --   2.55373161E+02  6.36604736E+01  1.83136292E+00  8.58181262E+00
  32   32   32     Ho   67  --   2.48606116E+02  6.47087360E+01  1.80946831E+00  8.58604606E+00
  33   33   33     Ra   88  --   4.50036223E+02  9.85460004E+01  2.36053091E+00  9.65013289E+00
  34   34   34     Ra   88  --   4.35495461E+02  8.22746180E+01  2.35475713E+00  9.64156354E+00
  35   35   35     Ra   88  --   4.31624514E+02  8.72722902E+01  2.35472499E+00  9.64822854E+00
  36   36   36     Ra   88  --   4.14181395E+02  8.49908682E+01  2.42090622E+00  9.67590843E+00
------------------------------------------------------------------------------------------------
  Sum                            1.14551521E+04  2.09178931E+03  8.75170070E-09  2.92000000E+02
```

critic2 took 45.4 s, reading the grids included, with 16 threads (AMD EPYC).

| Element | Valence | Mean N | Hirshfeld charge (e) | Bader charge (e) |
| --- | --- | --- | --- | --- |
| Ra | 10 | 9.654 | +0.346 | +1.568 |
| Ho | 9 | 8.584 | +0.416 | +1.821 |
| In | 13 | 12.673 | +0.327 | +1.134 |
| I | 7 | 7.136 | -0.136 | -0.556 |

The nominal charges are oxidation states that were assumed with the composition, and not calculated, so they need not be this structure's. Against them the mean Bader charges are Ra +1.57 for +2 (78%), Ho +1.82 for +3 (61%), In +1.13 for +3 (38%) and I -0.56 for -1 (56%).

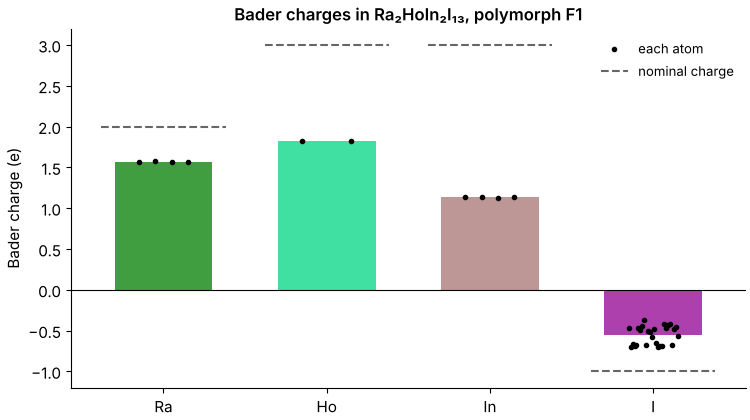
The Bader charge of each atom (dots) and each element's mean (bars), with the assumed nominal charges (dashed).

Neighbours are pairs with no third atom in the sphere that they span, and within 1.2 times either atom's nearest distance, with each distance scaled by the two covalent radii. A contact with under a fifth of the density of the densest one between the same elements is left out, as is one whose line dips twice. Along each pair's straight line the density of all electrons was interpolated, and its least value found. That lies close to the bond critical point of an unbent bond. It is low where closed shells touch, and higher where electrons are shared. Its place divides the distance into two radii.

| Pair | Distance (Å) | In the cell | Least density (e/Å³) | First radius (Å) | Second radius (Å) |
| --- | --- | --- | --- | --- | --- |
| In2–I9 | 2.668 | 1 | 0.452 | 1.23 | 1.44 |
| In4–I22 | 2.698 | 1 | 0.430 | 1.24 | 1.46 |
| In3–I21 | 2.701 | 1 | 0.427 | 1.24 | 1.46 |
| In3–I19 | 2.703 | 1 | 0.425 | 1.24 | 1.46 |
| In1–I25 | 2.722 | 1 | 0.412 | 1.25 | 1.47 |
| In1–I8 | 2.726 | 1 | 0.408 | 1.25 | 1.47 |
| In1–I6 | 2.738 | 1 | 0.399 | 1.26 | 1.48 |
| In4–I1 | 2.746 | 1 | 0.396 | 1.26 | 1.48 |
| In4–I20 | 2.749 | 1 | 0.392 | 1.26 | 1.48 |
| In2–I14 | 2.752 | 1 | 0.390 | 1.27 | 1.49 |
| In3–I24 | 2.753 | 1 | 0.384 | 1.24 | 1.51 |
| In2–I7 | 2.756 | 1 | 0.387 | 1.27 | 1.49 |
| In3–I12 | 2.788 | 1 | 0.365 | 1.25 | 1.53 |
| In1–I11 | 2.794 | 1 | 0.356 | 1.26 | 1.54 |
| In2–I26 | 2.818 | 1 | 0.343 | 1.27 | 1.55 |
| In4–I13 | 2.824 | 1 | 0.339 | 1.27 | 1.55 |
| Ho2–I15 | 2.909 | 1 | 0.320 | 1.34 | 1.57 |
| Ho1–I10 | 2.949 | 1 | 0.296 | 1.36 | 1.59 |
| Ho1–I3 | 2.949 | 1 | 0.298 | 1.36 | 1.59 |
| Ho2–I23 | 2.963 | 1 | 0.289 | 1.36 | 1.60 |
| Ho1–I5 | 2.984 | 1 | 0.275 | 1.37 | 1.61 |
| Ho2–I18 | 2.994 | 1 | 0.270 | 1.38 | 1.62 |
| Ho2–I17 | 3.003 | 1 | 0.268 | 1.38 | 1.62 |
| Ho1–I4 | 3.008 | 1 | 0.265 | 1.38 | 1.62 |
| Ho2–I16 | 3.028 | 1 | 0.256 | 1.39 | 1.64 |
| Ho1–I2 | 3.036 | 1 | 0.253 | 1.40 | 1.64 |
| Ho1–I11 | 3.090 | 1 | 0.221 | 1.39 | 1.70 |
| Ho2–I24 | 3.115 | 1 | 0.210 | 1.40 | 1.71 |
| Ra1–I3 | 3.527 | 1 | 0.129 | 1.69 | 1.83 |
| Ra1–I18 | 3.584 | 1 | 0.115 | 1.72 | 1.86 |
| Ra3–I16 | 3.593 | 1 | 0.111 | 1.72 | 1.87 |
| Ra2–I2 | 3.620 | 1 | 0.107 | 1.74 | 1.88 |
| Ra3–I5 | 3.638 | 1 | 0.103 | 1.75 | 1.89 |
| Ra1–I13 | 3.650 | 1 | 0.102 | 1.75 | 1.90 |
| Ra2–I4 | 3.654 | 1 | 0.103 | 1.75 | 1.90 |
| Ra3–I19 | 3.671 | 1 | 0.101 | 1.76 | 1.91 |
| Ra3–I14 | 3.677 | 1 | 0.100 | 1.76 | 1.91 |
| Ra3–I17 | 3.680 | 1 | 0.099 | 1.77 | 1.91 |
| Ra2–I18 | 3.686 | 1 | 0.095 | 1.77 | 1.92 |
| Ra4–I13 | 3.696 | 1 | 0.092 | 1.77 | 1.92 |
| Ra4–I20 | 3.698 | 1 | 0.095 | 1.78 | 1.92 |
| Ra2–I21 | 3.699 | 1 | 0.095 | 1.78 | 1.92 |
| Ra4–I23 | 3.708 | 1 | 0.093 | 1.78 | 1.93 |
| Ra4–I5 | 3.712 | 1 | 0.091 | 1.78 | 1.93 |
| Ra1–I4 | 3.715 | 1 | 0.091 | 1.78 | 1.93 |
| Ra1–I1 | 3.719 | 1 | 0.092 | 1.79 | 1.93 |
| Ra1–I6 | 3.725 | 1 | 0.089 | 1.79 | 1.94 |
| Ra3–I26 | 3.728 | 1 | 0.090 | 1.79 | 1.94 |
| Ra4–I25 | 3.728 | 1 | 0.089 | 1.79 | 1.94 |
| Ra2–I10 | 3.734 | 1 | 0.089 | 1.79 | 1.94 |
| Ra4–I15 | 3.737 | 1 | 0.089 | 1.79 | 1.94 |
| Ra2–I7 | 3.738 | 1 | 0.089 | 1.79 | 1.94 |
| Ra1–I16 | 3.750 | 1 | 0.083 | 1.80 | 1.95 |
| Ra2–I26 | 3.756 | 1 | 0.086 | 1.80 | 1.95 |
| Ra4–I8 | 3.756 | 1 | 0.086 | 1.80 | 1.95 |
| Ra4–I17 | 3.776 | 1 | 0.082 | 1.81 | 1.96 |
| Ra2–I12 | 3.790 | 1 | 0.079 | 1.82 | 1.97 |
| Ra3–I12 | 3.802 | 1 | 0.078 | 1.82 | 1.98 |
| Ra3–I23 | 3.824 | 1 | 0.076 | 1.80 | 2.03 |
| Ra4–I2 | 3.866 | 1 | 0.066 | 1.86 | 2.01 |
| Ra1–I10 | 4.010 | 1 | 0.054 | 1.88 | 2.13 |
| Ra4–Ho2 | 4.513 | 1 | 0.036 | 2.12 | 2.39 |
| Ra1–Ho1 | 4.521 | 1 | 0.038 | 2.12 | 2.40 |
| Ra2–Ho1 | 4.532 | 1 | 0.037 | 2.13 | 2.40 |
| Ra3–Ho2 | 4.533 | 1 | 0.036 | 2.13 | 2.40 |

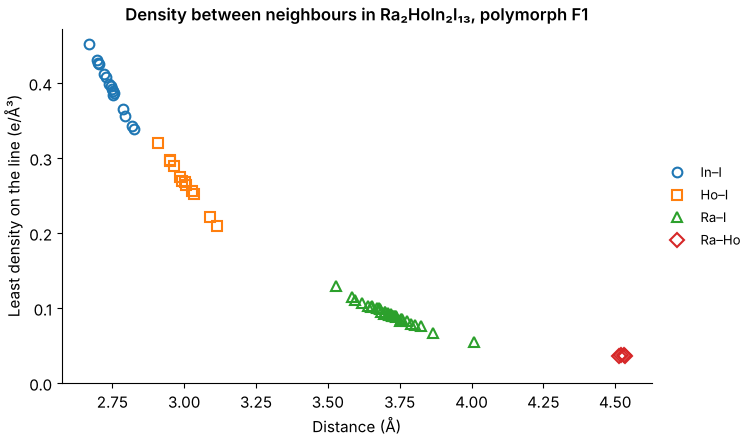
The least electron density on the straight line between each pair of neighbours, against their distance.

This is the density in e/Å³ along the densest contact of each pair of elements, against the share of the way from the first atom to the second.

| Share | In–I, 2.67 Å | Ho–I, 2.91 Å | Ra–I, 3.53 Å | Ra–Ho, 4.52 Å |
| --- | --- | --- | --- | --- |
| 0.15 | 20.6 | 18.8 | 11.4 | 3.84 |
| 0.20 | 9.94 | 6.32 | 3.26 | 1.33 |
| 0.25 | 3.91 | 2.91 | 1.44 | 0.555 |
| 0.30 | 1.59 | 1.35 | 0.74 | 0.222 |
| 0.35 | 0.788 | 0.662 | 0.379 | 0.0924 |
| 0.40 | 0.522 | 0.395 | 0.205 | 0.0495 |
| 0.45 | 0.454 | 0.322 | 0.138 | 0.0384 |
| 0.50 | 0.47 | 0.343 | 0.134 | 0.0386 |
| 0.55 | 0.54 | 0.42 | 0.172 | 0.0429 |
| 0.60 | 0.668 | 0.553 | 0.255 | 0.0495 |
| 0.65 | 0.887 | 0.756 | 0.395 | 0.0626 |
| 0.70 | 1.38 | 1.11 | 0.622 | 0.106 |
| 0.75 | 3.01 | 2.07 | 1.03 | 0.294 |
| 0.80 | 9 | 5.94 | 2.35 | 1.06 |
| 0.85 | 26 | 20.1 | 9.34 | 3.71 |

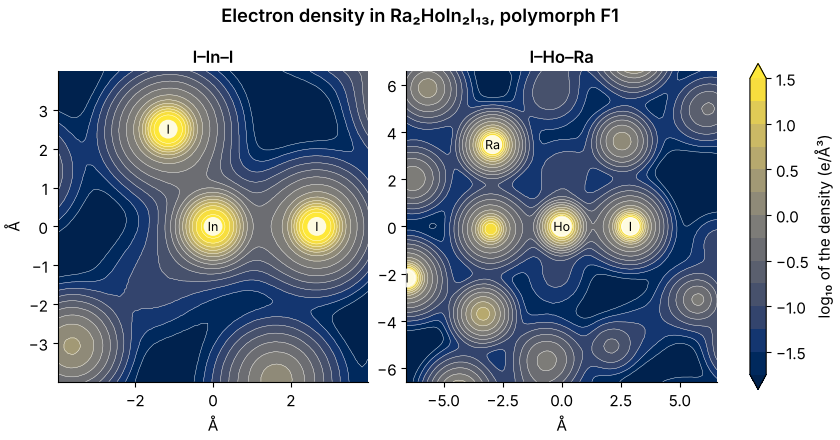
The density of all electrons in planes through I–In–I and I–Ho–Ra, with contours a quarter of a decade apart. Atoms within 0.35 Å of a plane are labelled.

The electron localisation function, ELF, is near 1 where electrons pair, 0.5 in a uniform gas, and near 0 between closed shells. It was found from the smooth valence orbitals on a grid of 70×70×90 points, so it is only qualitative near a nucleus, and means nothing inside the cores. These are its values along the same lines.

| Share | In–I | Ho–I | Ra–I | Ra–Ho |
| --- | --- | --- | --- | --- |
| 0.25 | 0.15 | 0.37 | 0.89 | 0.82 |
| 0.30 | 0.23 | 0.38 | 0.84 | 0.56 |
| 0.35 | 0.24 | 0.31 | 0.66 | 0.14 |
| 0.40 | 0.25 | 0.26 | 0.30 | 0.04 |
| 0.45 | 0.40 | 0.33 | 0.12 | 0.03 |
| 0.50 | 0.62 | 0.56 | 0.18 | 0.04 |
| 0.55 | 0.75 | 0.77 | 0.49 | 0.06 |
| 0.60 | 0.79 | 0.84 | 0.76 | 0.05 |
| 0.65 | 0.78 | 0.86 | 0.85 | 0.03 |
| 0.70 | 0.75 | 0.85 | 0.87 | 0.04 |
| 0.75 | 0.70 | 0.82 | 0.87 | 0.14 |

| Pair | Mean ELF where the density is least |
| --- | --- |
| In–I | 0.42 |
| Ho–I | 0.33 |
| Ra–I | 0.09 |
| Ra–Ho | 0.03 |

Its maxima above 0.6 that lie over 0.45 Å from every nucleus mark bonding pairs, lone pairs, or the closed outer shell of an anion or a cation. One this close to a heavy atom can lie inside its core. In a void with almost no density the function is unreliable. Those over 0.5 Å beyond the nearest atom's covalent radius aren't listed. This is the highest beside each site.

| Nearest site | ELF | Fractional position | Distance (Å) | Next nearest | Its distance (Å) |
| --- | --- | --- | --- | --- | --- |
| I24 | 0.92 | 0.229 0.557 0.800 | 0.96 | In3 | 3.07 |
| I21 | 0.92 | 0.371 0.000 0.000 | 0.99 | In3 | 3.09 |
| I19 | 0.92 | 0.129 0.643 0.122 | 1.00 | In3 | 3.10 |
| I8 | 0.92 | 0.900 0.529 0.556 | 1.01 | In1 | 3.11 |
| I26 | 0.92 | 0.171 0.114 0.122 | 0.98 | In2 | 3.26 |
| I6 | 0.92 | 0.614 0.114 0.567 | 0.96 | In1 | 3.06 |
| I12 | 0.92 | 0.900 0.657 0.778 | 0.98 | In3 | 3.16 |
| I1 | 0.92 | 0.214 0.643 0.633 | 1.01 | In4 | 3.22 |
| I9 | 0.92 | 0.129 0.429 0.267 | 0.99 | In2 | 3.06 |
| I13 | 0.92 | 0.686 0.600 0.611 | 1.00 | In4 | 3.28 |
| I20 | 0.92 | 0.471 0.886 0.411 | 0.95 | In4 | 3.17 |
| I22 | 0.92 | 0.543 0.929 0.789 | 1.03 | In4 | 3.05 |
| I14 | 0.92 | 0.686 0.114 0.111 | 1.05 | In2 | 3.19 |
| I11 | 0.92 | 0.714 0.000 0.322 | 1.04 | I17 | 3.15 |
| I25 | 0.92 | 0.514 0.214 0.222 | 1.01 | In1 | 3.17 |
| I7 | 0.92 | 0.957 0.386 0.911 | 0.99 | In2 | 3.17 |
| Ra1 | 0.91 | 0.357 0.257 0.622 | 0.84 | I10 | 3.18 |
| Ra3 | 0.91 | 0.871 0.871 0.111 | 0.86 | I5 | 3.27 |
| Ra2 | 0.91 | 0.000 0.057 0.800 | 0.84 | I7 | 3.22 |
| Ra4 | 0.91 | 0.571 0.571 0.333 | 0.84 | I25 | 3.24 |
| I18 | 0.91 | 0.457 0.214 0.889 | 0.97 | I21 | 3.35 |
| I23 | 0.91 | 0.714 0.400 0.067 | 1.00 | In2 | 3.42 |
| I16 | 0.91 | 0.529 0.671 0.822 | 0.97 | I22 | 3.46 |
| I4 | 0.91 | 0.986 0.300 0.611 | 0.99 | In1 | 3.36 |
| I5 | 0.91 | 0.014 0.743 0.311 | 0.95 | I19 | 3.36 |
| I3 | 0.90 | 0.157 0.200 0.344 | 0.96 | I9 | 3.44 |
| I17 | 0.90 | 0.500 0.843 0.133 | 0.98 | I21 | 3.59 |
| I2 | 0.90 | 0.771 0.914 0.567 | 0.96 | Ho1 | 3.55 |
| I15 | 0.90 | 0.271 0.486 0.144 | 0.95 | I9 | 3.44 |
| I10 | 0.90 | 0.257 0.900 0.589 | 0.97 | In4 | 3.23 |

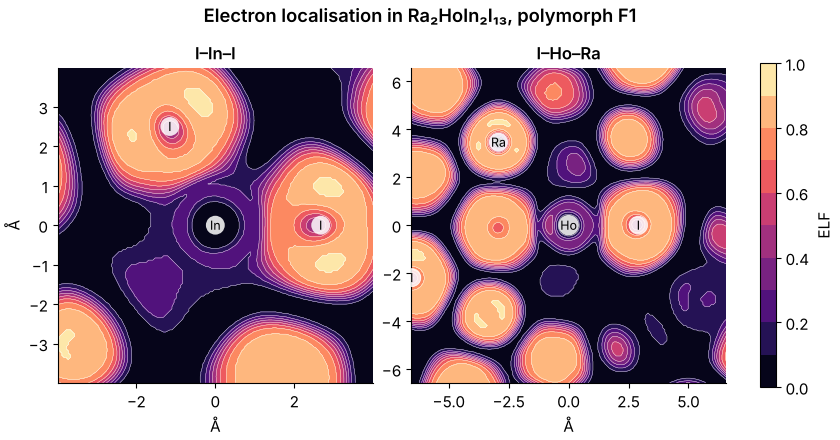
The electron localisation function of the valence electrons in planes through I–In–I and I–Ho–Ra. Atoms within 0.35 Å of a plane are labelled, and values inside their cores mean nothing. Any specks or ragged edges where the density is low are numerical noise.

VASP averages an electron's electrostatic energy in the smooth density over a small sphere round each nucleus. Between atoms of one element, a lower energy tends to bind the core electrons more tightly. It isn't a core level, which also feels exchange and correlation, and the true shape of the atom's own shells inside its sphere. So calculated core levels can split by more or less. These are VASP's values in eV, with the atoms in order of atomic number.

```
 average (electrostatic) potential at core
       1 -82.6592       2 -82.5537       3 -82.8640       4 -82.5386       5 -98.4762
       6 -98.2063       7 -98.0030       8 -98.4325       9 -98.4440      10 -98.6928
      11 -98.6133      12 -98.5423      13 -98.2161      14 -98.2546      15 -98.8373
      16 -98.9765      17 -98.6999      18 -98.5071      19 -97.9961      20 -98.3372
      21 -98.3676      22 -98.4774      23 -98.8144      24 -98.5193      25 -98.7839
      26 -98.3353      27 -98.2985      28 -99.0026      29 -98.5010      30 -98.7769
      31 -39.8204      32 -39.8332      33 -65.0201      34 -65.1752      35 -65.1437
      36 -64.9529
```

| Site | Energy at the core (eV) | Below the element's mean (eV) | Madelung potential of the Bader charges (V) | Of the nominal charges (V) |
| --- | --- | --- | --- | --- |
| Ra1 | -65.020 | -0.05 | -8.37 | -11.34 |
| Ra2 | -65.175 | +0.10 | -8.09 | -10.83 |
| Ra3 | -65.144 | +0.07 | -7.96 | -10.66 |
| Ra4 | -64.953 | -0.12 | -8.31 | -11.22 |
| Ho1 | -39.820 | -0.01 | -11.12 | -18.16 |
| Ho2 | -39.833 | +0.01 | -10.82 | -17.78 |
| In1 | -82.659 | +0.01 | -8.11 | -19.43 |
| In2 | -82.554 | -0.10 | -8.26 | -19.68 |
| In3 | -82.864 | +0.21 | -7.32 | -18.48 |
| In4 | -82.539 | -0.12 | -8.52 | -20.00 |
| I1 | -98.476 | -0.03 | +2.88 | +7.00 |
| I2 | -98.206 | -0.30 | +6.00 | +8.60 |
| I3 | -98.003 | -0.50 | +5.11 | +7.47 |
| I4 | -98.433 | -0.07 | +6.06 | +8.70 |
| I5 | -98.444 | -0.06 | +5.64 | +7.56 |
| I6 | -98.693 | +0.19 | +3.27 | +7.83 |
| I7 | -98.613 | +0.11 | +3.51 | +7.90 |
| I8 | -98.542 | +0.04 | +2.70 | +6.88 |
| I9 | -98.216 | -0.29 | +1.48 | +5.99 |
| I10 | -98.255 | -0.25 | +5.58 | +8.22 |
| I11 | -98.837 | +0.33 | +4.65 | +10.09 |
| I12 | -98.977 | +0.47 | +4.57 | +9.11 |
| I13 | -98.700 | +0.20 | +4.90 | +9.35 |
| I14 | -98.507 | 0.00 | +3.04 | +7.03 |
| I15 | -97.996 | -0.51 | +4.99 | +7.61 |
| I16 | -98.337 | -0.17 | +6.28 | +8.92 |
| I17 | -98.368 | -0.14 | +5.94 | +8.50 |
| I18 | -98.477 | -0.03 | +5.81 | +7.79 |
| I19 | -98.814 | +0.31 | +3.07 | +7.83 |
| I20 | -98.519 | +0.01 | +3.01 | +7.34 |
| I21 | -98.784 | +0.28 | +2.86 | +7.39 |
| I22 | -98.335 | -0.17 | +1.98 | +6.29 |
| I23 | -98.299 | -0.21 | +5.89 | +8.58 |
| I24 | -99.003 | +0.50 | +4.62 | +10.16 |
| I25 | -98.501 | 0.00 | +2.98 | +7.40 |
| I26 | -98.777 | +0.27 | +5.02 | +9.55 |

The Madelung potentials are Ewald sums over point charges at the other nuclei. A higher one binds electrons more tightly, but it leaves out the atom's own charge and the shapes of its neighbours, so it need not follow small shifts. Their energy, E = ½ Σ qV, is -2.69 eV per atom with the Bader charges and -8.86 with the nominal ones.

## Thermal conductivity of the lattice of polymorph F1

The potential here is PET-MAD (pet-mad-s v1.6.0), an open one that learned r²SCAN and covers these elements. It has no spin–orbit coupling, and no bar covers that. Ra is given a mass of 226.03, and the heat and damage of radioactive decay are left out.

Phonons carry heat in two ways. Each mode travels as a particle until it is scattered, which gives κ = Σ c·v·v·τ/V from its heat capacity c, group velocity v and lifetime τ. Where branches lie closer together than their widths, heat also passes between them like a wave. That second part, the coherence, comes from the terms of the Green–Kubo formula that join two different branches at one wave vector, each weighted by a Lorentzian of their difference in frequency with the sum of their widths. It is negligible in simple crystals, but its share grows with temperature, and it can dominate in large or soft cells. Both need the modes' widths, and so the cubic part of the energy.

Polymorph F1's values are those of ordering F1-1 (P1, 36 atoms) alone. It stands for 100% of the weight at 300 K, which is its own and that of any other orderings that weren't calculated and are assigned to it. It is periodic, so disorder among the sites isn't included.

### Polymorph F1

The structure (36 atoms in the primitive cell) is at rest in the potential, and its harmonic constants come from a supercell of 144 atoms.

#### How anharmonic it is

Six supercells were drawn at each temperature from the harmonic phonons' own distribution of displacements, with zero-point motion and without modes under 0.3 THz. The measure is the rms of the force that the harmonic constants miss, over the rms of the whole force. Perturbation theory is taken here to be rough where that passes 0.4.

| T (K) | All atoms | In | I | Ho | Ra |
| --- | --- | --- | --- | --- | --- |
| 100 | 0.229 | 0.204 | 0.234 | 0.230 | 0.290 |
| 300 | 0.381 | 0.335 | 0.395 | 0.340 | 0.445 |
| 600 | 0.574 | 0.486 | 0.582 | 0.420 | 0.693 |

#### Third-order force constants

Each atom of the primitive cell was moved by ±0.03 Å along each axis, together with each atom within 6.63 Å of it, in a supercell of 72 atoms. That took 29,952 supercells. From the force F on a third atom, Φ = −[F(+,+) − F(+,−) − F(−,+) + F(−,−)]/(4h²), where h is the step. The constants were kept for the 9,918 ordered sets of three atoms, the first in the primitive cell, that all lie within that range of one another. They should not depend on the order of the three, and averaging over the orders changed them by 1.76%. They should also sum to zero over any one atom, since moving the whole crystal costs nothing. The cut-off breaks that rule slightly, and restoring it changed them by 2.34%.

#### Widths

A mode decays into two others, or merges with one, at a rate given by the golden rule, and its width is that rate over 2π. The sum runs over a mesh of 120 wave vectors, of which 62 are distinct, with tetrahedra for the conservation of energy. Natural isotopes add a width that doesn't depend on temperature. Widths here are full widths in THz, and a lifetime is τ = 1/(2π × width). These are the optical modes at Γ. The rule fails for a mode that is wider than its frequency, and overstates the isotopes' width in a flat branch. No separate long-range electric term is added to the phonons, so the splitting of longitudinal from transverse optical modes is missing at Γ and rough near it.

| Mode | THz | Width at 100 K | 300 K | 600 K | From isotopes | Lifetime at 300 K (ps) |
| --- | --- | --- | --- | --- | --- | --- |
| 4 | 0.41 | 0.0547 | 0.1665 | 0.3335 | 0.0000 | 0.956 |
| 5 | 0.46 | 0.0780 | 0.2382 | overdamped | 0.0000 | 0.668 |
| 6 | 0.51 | 0.0547 | 0.1671 | 0.3347 | 0.0000 | 0.953 |
| 7 | 0.53 | 0.1495 | 0.4552 | overdamped | 0.0000 | 0.350 |
| 8 | 0.58 | 0.0876 | 0.2673 | 0.5354 | 0.0000 | 0.595 |
| 9 | 0.60 | 0.0576 | 0.1757 | 0.3520 | 0.0000 | 0.906 |
| 10 | 0.61 | 0.1688 | 0.5126 | overdamped | 0.0000 | 0.311 |
| 11 | 0.68 | 0.0544 | 0.1657 | 0.3319 | 0.0000 | 0.960 |
| 12 | 0.69 | 0.0769 | 0.2352 | 0.4713 | 0.0000 | 0.677 |
| 13 | 0.70 | 0.0743 | 0.2271 | 0.4551 | 0.0000 | 0.701 |
| 14 | 0.72 | 0.0495 | 0.1513 | 0.3033 | 0.0000 | 1.05 |
| 15 | 0.74 | 0.1173 | 0.3561 | 0.7130 | 0.0000 | 0.447 |
| 16 | 0.76 | 0.1717 | 0.5225 | overdamped | 0.0000 | 0.305 |
| 17 | 0.82 | 0.1072 | 0.3273 | 0.6557 | 0.0000 | 0.486 |
| 18 | 0.82 | 0.2748 | overdamped | overdamped | 0.0000 | overdamped |
| 19 | 0.84 | 0.0594 | 0.1808 | 0.3621 | 0.0000 | 0.880 |
| 20 | 0.88 | 0.2135 | 0.6477 | overdamped | 0.0000 | 0.246 |
| 21 | 0.91 | 0.1254 | 0.3805 | 0.7617 | 0.0000 | 0.418 |
| 22 | 0.92 | 0.1060 | 0.3226 | 0.6462 | 0.0000 | 0.493 |
| 23 | 0.96 | 0.0763 | 0.2319 | 0.4644 | 0.0000 | 0.686 |
| 24 | 0.96 | 0.1493 | 0.4531 | 0.9071 | 0.0000 | 0.351 |
| 25 | 1.00 | 0.1038 | 0.3158 | 0.6325 | 0.0000 | 0.504 |
| 26 | 1.02 | 0.1060 | 0.3211 | 0.6428 | 0.0000 | 0.496 |
| 27 | 1.05 | 0.1734 | 0.5244 | overdamped | 0.0000 | 0.303 |
| 28 | 1.06 | 0.1394 | 0.4219 | 0.8446 | 0.0000 | 0.377 |
| 29 | 1.09 | 0.0691 | 0.2087 | 0.4178 | 0.0000 | 0.762 |
| 30 | 1.09 | 0.1068 | 0.3233 | 0.6471 | 0.0000 | 0.492 |
| 31 | 1.13 | 0.0778 | 0.2350 | 0.4704 | 0.0000 | 0.677 |
| 32 | 1.15 | 0.3649 | 1.1018 | overdamped | 0.0000 | 0.144 |
| 33 | 1.18 | 0.0645 | 0.1962 | 0.3929 | 0.0000 | 0.811 |
| 34 | 1.19 | 0.0802 | 0.2421 | 0.4846 | 0.0000 | 0.657 |
| 35 | 1.23 | 0.2112 | 0.6363 | overdamped | 0.0000 | 0.250 |
| 36 | 1.27 | 0.0890 | 0.2680 | 0.5362 | 0.0000 | 0.594 |
| 37 | 1.27 | 0.2556 | 0.7721 | overdamped | 0.0000 | 0.206 |
| 38 | 1.29 | 0.0798 | 0.2421 | 0.4848 | 0.0000 | 0.657 |
| 39 | 1.30 | 0.1278 | 0.3845 | 0.7692 | 0.0000 | 0.414 |
| 40 | 1.33 | 0.3439 | 1.0325 | overdamped | 0.0000 | 0.154 |
| 41 | 1.36 | 0.0813 | 0.2457 | 0.4917 | 0.0000 | 0.648 |
| 42 | 1.38 | 0.1508 | 0.4534 | 0.9070 | 0.0000 | 0.351 |
| 43 | 1.40 | 0.1296 | 0.3901 | 0.7804 | 0.0000 | 0.408 |
| 44 | 1.41 | 0.2328 | 0.6973 | 1.3945 | 0.0000 | 0.228 |
| 45 | 1.42 | 0.1172 | 0.3524 | 0.7049 | 0.0000 | 0.452 |
| 46 | 1.45 | 0.1087 | 0.3264 | 0.6529 | 0.0000 | 0.488 |
| 47 | 1.47 | 0.1491 | 0.4477 | 0.8954 | 0.0000 | 0.356 |
| 48 | 1.50 | 0.0955 | 0.2874 | 0.5750 | 0.0000 | 0.554 |
| 49 | 1.53 | 0.1040 | 0.3136 | 0.6275 | 0.0000 | 0.508 |
| 50 | 1.53 | 0.1039 | 0.3125 | 0.6252 | 0.0000 | 0.509 |
| 51 | 1.58 | 0.1770 | 0.5310 | 1.0619 | 0.0000 | 0.300 |
| 52 | 1.58 | 0.1044 | 0.3128 | 0.6256 | 0.0000 | 0.509 |
| 53 | 1.60 | 0.1329 | 0.3997 | 0.7996 | 0.0000 | 0.398 |
| 54 | 1.63 | 0.1550 | 0.4626 | 0.9247 | 0.0000 | 0.344 |
| 55 | 1.64 | 0.1128 | 0.3388 | 0.6777 | 0.0000 | 0.470 |
| 56 | 1.66 | 0.1110 | 0.3337 | 0.6675 | 0.0000 | 0.477 |
| 57 | 1.67 | 0.1254 | 0.3744 | 0.7484 | 0.0000 | 0.425 |
| 58 | 1.69 | 0.2978 | 0.8888 | overdamped | 0.0000 | 0.179 |
| 59 | 1.71 | 0.1271 | 0.3794 | 0.7585 | 0.0000 | 0.419 |
| 60 | 1.75 | 0.0784 | 0.2341 | 0.4681 | 0.0000 | 0.680 |
| 61 | 1.78 | 0.2966 | 0.8829 | 1.7644 | 0.0000 | 0.180 |
| 62 | 1.80 | 0.1793 | 0.5341 | 1.0675 | 0.0000 | 0.298 |
| 63 | 1.82 | 0.1832 | 0.5461 | 1.0916 | 0.0000 | 0.291 |
| 64 | 1.84 | 0.2579 | 0.7683 | 1.5357 | 0.0000 | 0.207 |
| 65 | 1.87 | 0.0661 | 0.1979 | 0.3956 | 0.0000 | 0.804 |
| 66 | 1.88 | 0.1942 | 0.5793 | 1.1580 | 0.0000 | 0.275 |
| 67 | 1.89 | 0.0733 | 0.2189 | 0.4376 | 0.0000 | 0.727 |
| 68 | 1.93 | 0.0989 | 0.2951 | 0.5900 | 0.0000 | 0.539 |
| 69 | 1.97 | 0.1725 | 0.5150 | 1.0296 | 0.0000 | 0.309 |
| 70 | 1.99 | 0.0796 | 0.2386 | 0.4773 | 0.0000 | 0.667 |
| 71 | 2.01 | 0.1048 | 0.3118 | 0.6232 | 0.0000 | 0.510 |
| 72 | 2.04 | 0.2731 | 0.8097 | 1.6176 | 0.0000 | 0.197 |
| 73 | 2.08 | 0.1726 | 0.5120 | 1.0229 | 0.0000 | 0.311 |
| 74 | 2.12 | 0.1144 | 0.3399 | 0.6792 | 0.0000 | 0.468 |
| 75 | 2.14 | 0.0640 | 0.1912 | 0.3822 | 0.0000 | 0.832 |
| 76 | 2.21 | 0.1225 | 0.3633 | 0.7257 | 0.0000 | 0.438 |
| 77 | 2.29 | 0.1467 | 0.4337 | 0.8661 | 0.0000 | 0.367 |
| 78 | 2.42 | 0.1169 | 0.3451 | 0.6891 | 0.0000 | 0.461 |
| 79 | 2.45 | 0.1151 | 0.3391 | 0.6770 | 0.0000 | 0.469 |
| 80 | 2.49 | 0.1405 | 0.4133 | 0.8251 | 0.0000 | 0.385 |
| 81 | 2.51 | 0.0730 | 0.2162 | 0.4318 | 0.0000 | 0.736 |
| 82 | 2.56 | 0.0896 | 0.2642 | 0.5276 | 0.0000 | 0.602 |
| 83 | 2.68 | 0.0804 | 0.2361 | 0.4713 | 0.0000 | 0.674 |
| 84 | 2.72 | 0.0550 | 0.1631 | 0.3259 | 0.0000 | 0.976 |
| 85 | 2.90 | 0.0477 | 0.1407 | 0.2809 | 0.0000 | 1.13 |
| 86 | 2.96 | 0.0463 | 0.1368 | 0.2733 | 0.0000 | 1.16 |
| 87 | 3.48 | 0.0358 | 0.1045 | 0.2085 | 0.0000 | 1.52 |
| 88 | 3.53 | 0.0517 | 0.1498 | 0.2987 | 0.0000 | 1.06 |
| 89 | 3.53 | 0.0438 | 0.1275 | 0.2542 | 0.0000 | 1.25 |
| 90 | 3.70 | 0.0554 | 0.1593 | 0.3174 | 0.0000 | 0.999 |
| 91 | 3.82 | 0.0418 | 0.1284 | 0.2574 | 0.0000 | 1.24 |
| 92 | 3.86 | 0.0268 | 0.0862 | 0.1737 | 0.0000 | 1.85 |
| 93 | 3.95 | 0.0432 | 0.1235 | 0.2459 | 0.0000 | 1.29 |
| 94 | 3.95 | 0.0207 | 0.0612 | 0.1224 | 0.0000 | 2.60 |
| 95 | 3.97 | 0.0272 | 0.0803 | 0.1604 | 0.0000 | 1.98 |
| 96 | 4.02 | 0.0433 | 0.1239 | 0.2467 | 0.0000 | 1.28 |
| 97 | 4.67 | 0.0349 | 0.1083 | 0.2174 | 0.0014 | 1.45 |
| 98 | 4.77 | 0.0502 | 0.1544 | 0.3097 | 0.0147 | 0.941 |
| 99 | 4.81 | 0.0238 | 0.0730 | 0.1463 | 0.0015 | 2.14 |
| 100 | 4.91 | 0.0224 | 0.0679 | 0.1360 | 0.0004 | 2.33 |
| 101 | 5.25 | 0.0237 | 0.0721 | 0.1445 | 0.0039 | 2.09 |
| 102 | 5.33 | 0.0323 | 0.1003 | 0.2014 | 0.0108 | 1.43 |
| 103 | 5.37 | 0.0325 | 0.0935 | 0.1862 | 0.0018 | 1.67 |
| 104 | 5.49 | 0.0621 | 0.1728 | 0.3429 | 0.0029 | 0.906 |
| 105 | 5.55 | 0.0304 | 0.0847 | 0.1682 | 0.0023 | 1.83 |
| 106 | 5.60 | 0.0450 | 0.1259 | 0.2500 | 0.0000 | 1.26 |
| 107 | 6.08 | 0.0379 | 0.1056 | 0.2095 | 0.0098 | 1.38 |
| 108 | 6.32 | 0.1149 | 0.3156 | 0.6254 | 0.0119 | 0.486 |

Over the whole mesh at 300 K, with the branches numbered by frequency and the means weighted by heat capacity:

| Branch | Mean THz | Heat capacity (kJ/(m³ K)) | Mean speed (km/s) | Mean width (THz) | Particle conductivity (mW/(m K)) |
| --- | --- | --- | --- | --- | --- |
| 1 | 0.25 | 7.3 | 0.652 | 0.1181 | 2.3 |
| 2 | 0.31 | 7.5 | 0.565 | 0.1361 | 2.4 |
| 3 | 0.37 | 7.5 | 0.503 | 0.1494 | 1.6 |
| 4 | 0.43 | 7.6 | 0.318 | 0.1804 | 0.4 |
| 5 | 0.47 | 7.6 | 0.198 | 0.2407 | 0.1 |
| 6 | 0.50 | 7.6 | 0.179 | 0.2062 | 0.1 |
| 7 | 0.53 | 7.6 | 0.142 | 0.2473 | 0.0 |
| 8 | 0.56 | 7.6 | 0.139 | 0.2251 | 0.0 |
| 9 | 0.58 | 7.6 | 0.142 | 0.2605 | 0.0 |
| 10 | 0.61 | 7.6 | 0.154 | 0.2699 | 0.0 |
| 11 | 0.64 | 7.6 | 0.163 | 0.3046 | 0.0 |
| 12 | 0.67 | 7.6 | 0.143 | 0.2780 | 0.0 |
| 13 | 0.69 | 7.6 | 0.107 | 0.3331 | 0.0 |
| 14 | 0.71 | 7.6 | 0.132 | 0.3038 | 0.0 |
| 15 | 0.74 | 7.6 | 0.151 | 0.3287 | 0.0 |
| 16 | 0.77 | 7.6 | 0.154 | 0.3680 | 0.0 |
| 17 | 0.79 | 7.6 | 0.142 | 0.4104 | 0.0 |
| 18 | 0.82 | 7.6 | 0.140 | 0.4014 | 0.0 |
| 19 | 0.84 | 7.6 | 0.123 | 0.3754 | 0.0 |
| 20 | 0.87 | 7.6 | 0.131 | 0.3845 | 0.0 |
| 21 | 0.89 | 7.6 | 0.137 | 0.3637 | 0.0 |
| 22 | 0.91 | 7.6 | 0.125 | 0.3609 | 0.0 |
| 23 | 0.94 | 7.6 | 0.131 | 0.3575 | 0.0 |
| 24 | 0.97 | 7.6 | 0.109 | 0.3631 | 0.0 |
| 25 | 0.99 | 7.6 | 0.114 | 0.3947 | 0.0 |
| 26 | 1.01 | 7.6 | 0.110 | 0.5128 | 0.0 |
| 27 | 1.04 | 7.6 | 0.113 | 0.4433 | 0.0 |
| 28 | 1.07 | 7.6 | 0.112 | 0.4488 | 0.0 |
| 29 | 1.09 | 7.6 | 0.103 | 0.3537 | 0.0 |
| 30 | 1.11 | 7.6 | 0.107 | 0.3901 | 0.0 |
| 31 | 1.14 | 7.6 | 0.116 | 0.4522 | 0.0 |
| 32 | 1.16 | 7.6 | 0.097 | 0.3660 | 0.0 |
| 33 | 1.18 | 7.6 | 0.120 | 0.3976 | 0.0 |
| 34 | 1.20 | 7.6 | 0.136 | 0.4434 | 0.0 |
| 35 | 1.23 | 7.6 | 0.120 | 0.4897 | 0.0 |
| 36 | 1.25 | 7.6 | 0.104 | 0.4955 | 0.0 |
| 37 | 1.27 | 7.6 | 0.103 | 0.5093 | 0.0 |
| 38 | 1.29 | 7.6 | 0.097 | 0.5187 | 0.0 |
| 39 | 1.31 | 7.6 | 0.091 | 0.5171 | 0.0 |
| 40 | 1.33 | 7.6 | 0.103 | 0.6707 | 0.0 |
| 41 | 1.36 | 7.6 | 0.109 | 0.4896 | 0.0 |
| 42 | 1.38 | 7.6 | 0.104 | 0.3736 | 0.0 |
| 43 | 1.40 | 7.6 | 0.104 | 0.3607 | 0.0 |
| 44 | 1.42 | 7.6 | 0.102 | 0.3566 | 0.0 |
| 45 | 1.43 | 7.6 | 0.099 | 0.3893 | 0.0 |
| 46 | 1.45 | 7.6 | 0.101 | 0.3768 | 0.0 |
| 47 | 1.48 | 7.6 | 0.118 | 0.3939 | 0.0 |
| 48 | 1.50 | 7.6 | 0.117 | 0.3490 | 0.0 |
| 49 | 1.52 | 7.6 | 0.112 | 0.3672 | 0.0 |
| 50 | 1.54 | 7.6 | 0.110 | 0.3650 | 0.0 |
| 51 | 1.56 | 7.6 | 0.087 | 0.4051 | 0.0 |
| 52 | 1.58 | 7.5 | 0.095 | 0.4033 | 0.0 |
| 53 | 1.60 | 7.5 | 0.093 | 0.4141 | 0.0 |
| 54 | 1.62 | 7.5 | 0.094 | 0.4127 | 0.0 |
| 55 | 1.64 | 7.5 | 0.081 | 0.4267 | 0.0 |
| 56 | 1.65 | 7.5 | 0.087 | 0.4605 | 0.0 |
| 57 | 1.67 | 7.5 | 0.093 | 0.4422 | 0.0 |
| 58 | 1.70 | 7.5 | 0.105 | 0.4785 | 0.0 |
| 59 | 1.72 | 7.5 | 0.097 | 0.4922 | 0.0 |
| 60 | 1.74 | 7.5 | 0.096 | 0.3943 | 0.0 |
| 61 | 1.77 | 7.5 | 0.078 | 0.5466 | 0.0 |
| 62 | 1.80 | 7.5 | 0.080 | 0.7293 | 0.0 |
| 63 | 1.82 | 7.5 | 0.068 | 0.5183 | 0.0 |
| 64 | 1.84 | 7.5 | 0.084 | 0.5513 | 0.0 |
| 65 | 1.86 | 7.5 | 0.081 | 0.4623 | 0.0 |
| 66 | 1.89 | 7.5 | 0.087 | 0.3616 | 0.0 |
| 67 | 1.91 | 7.5 | 0.103 | 0.3882 | 0.0 |
| 68 | 1.94 | 7.5 | 0.110 | 0.3316 | 0.0 |
| 69 | 1.96 | 7.5 | 0.103 | 0.3325 | 0.0 |
| 70 | 1.99 | 7.5 | 0.110 | 0.3678 | 0.0 |
| 71 | 2.04 | 7.5 | 0.119 | 0.3939 | 0.0 |
| 72 | 2.07 | 7.5 | 0.109 | 0.6301 | 0.0 |
| 73 | 2.10 | 7.5 | 0.095 | 0.5339 | 0.0 |
| 74 | 2.14 | 7.5 | 0.127 | 0.3274 | 0.0 |
| 75 | 2.17 | 7.5 | 0.103 | 0.2488 | 0.0 |
| 76 | 2.21 | 7.5 | 0.073 | 0.2949 | 0.0 |
| 77 | 2.31 | 7.5 | 0.096 | 0.4682 | 0.0 |
| 78 | 2.43 | 7.5 | 0.055 | 0.4085 | 0.0 |
| 79 | 2.46 | 7.5 | 0.042 | 0.3284 | 0.0 |
| 80 | 2.50 | 7.5 | 0.062 | 0.3387 | 0.0 |
| 81 | 2.52 | 7.5 | 0.053 | 0.2523 | 0.0 |
| 82 | 2.56 | 7.5 | 0.084 | 0.2333 | 0.0 |
| 83 | 2.68 | 7.5 | 0.057 | 0.2355 | 0.0 |
| 84 | 2.74 | 7.5 | 0.107 | 0.1786 | 0.0 |
| 85 | 2.90 | 7.5 | 0.017 | 0.1421 | 0.0 |
| 86 | 2.96 | 7.4 | 0.023 | 0.1367 | 0.0 |
| 87 | 3.49 | 7.4 | 0.137 | 0.1080 | 0.1 |
| 88 | 3.53 | 7.4 | 0.104 | 0.1338 | 0.0 |
| 89 | 3.58 | 7.4 | 0.148 | 0.1242 | 0.1 |
| 90 | 3.69 | 7.4 | 0.201 | 0.1400 | 0.1 |
| 91 | 3.83 | 7.4 | 0.025 | 0.1267 | 0.0 |
| 92 | 3.87 | 7.4 | 0.054 | 0.0826 | 0.0 |
| 93 | 3.95 | 7.3 | 0.036 | 0.0934 | 0.0 |
| 94 | 3.97 | 7.3 | 0.070 | 0.1040 | 0.0 |
| 95 | 3.99 | 7.3 | 0.053 | 0.0872 | 0.0 |
| 96 | 4.03 | 7.3 | 0.056 | 0.1151 | 0.0 |
| 97 | 4.68 | 7.2 | 0.059 | 0.1014 | 0.0 |
| 98 | 4.77 | 7.2 | 0.017 | 0.1606 | 0.0 |
| 99 | 4.83 | 7.2 | 0.092 | 0.0712 | 0.1 |
| 100 | 4.93 | 7.2 | 0.051 | 0.0730 | 0.0 |
| 101 | 5.26 | 7.2 | 0.054 | 0.0942 | 0.0 |
| 102 | 5.33 | 7.1 | 0.030 | 0.1368 | 0.0 |
| 103 | 5.39 | 7.1 | 0.133 | 0.0949 | 0.1 |
| 104 | 5.48 | 7.1 | 0.100 | 0.1362 | 0.0 |
| 105 | 5.57 | 7.1 | 0.043 | 0.1099 | 0.0 |
| 106 | 5.61 | 7.1 | 0.031 | 0.1152 | 0.0 |
| 107 | 6.09 | 7.0 | 0.025 | 0.1317 | 0.0 |
| 108 | 6.33 | 7.0 | 0.027 | 0.2310 | 0.0 |

The heat capacity comes to 0.808 MJ/(m³ K), and the last column to 0.00880 W/(m K). The mean mode moves at 0.11 km/s and has a width of 0.32 THz, against a mean spacing between branches of 6.33/108 = 0.059 THz. Weighted by the particle conductivity, the median speed is 0.78 km/s, the median lifetime 1.8 ps and the median mean free path 1.4 nm.

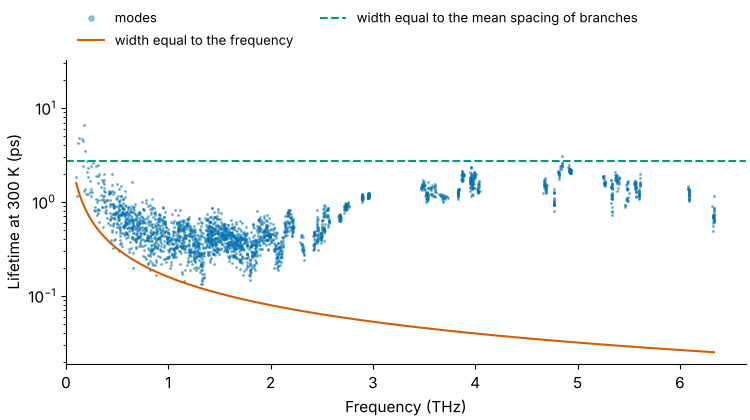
The lifetimes at 300 K of 2,500 modes of F1, picked at random from the mesh's distinct wave vectors. Modes below the dashed line overlap their neighbours, as do some above it where branches crowd. Below the solid line a mode would hardly oscillate, and 7 of those drawn lie there.

#### The conductivity

Conductivities are in W/(m K). x, y and z are the Cartesian axes in which the conventional cell's unit vectors are a = (0.266, −0.964, 0.000), b = (−1.000, 0.000, 0.000), c = (0.250, 0.241, −0.938).

| T (K) | xx | yy | zz | yz | xz | xy | Mean as particles | Mean between branches | Mean in total | Width ÷ frequency, capped at 100%, mean by heat capacity |
| --- | --- | --- | --- | --- | --- | --- | --- | --- | --- | --- |
| 50 | 0.127 | 0.094 | 0.106 | −0.005 | −0.003 | 0.030 | 0.052 | 0.058 | 0.109 | 5.0% |
| 100 | 0.102 | 0.089 | 0.100 | −0.005 | −0.003 | 0.022 | 0.026 | 0.071 | 0.097 | 9.0% |
| 150 | 0.096 | 0.088 | 0.098 | −0.004 | −0.003 | 0.018 | 0.017 | 0.077 | 0.094 | 13.1% |
| 200 | 0.093 | 0.088 | 0.097 | −0.004 | −0.002 | 0.015 | 0.013 | 0.080 | 0.093 | 17.3% |
| 300 | 0.091 | 0.088 | 0.097 | −0.003 | −0.002 | 0.012 | 0.009 | 0.083 | 0.092 | 25.6% |
| 400 | 0.090 | 0.089 | 0.097 | −0.003 | −0.001 | 0.009 | 0.007 | 0.085 | 0.092 | 33.8% |
| 500 | 0.090 | 0.090 | 0.097 | −0.003 | −0.001 | 0.008 | 0.005 | 0.087 | 0.092 | 41.5% |
| 600 | 0.091 | 0.090 | 0.097 | −0.003 | 0.000 | 0.007 | 0.004 | 0.088 | 0.093 | 48.3% |
| 750 | 0.091 | 0.091 | 0.098 | −0.002 | 0.000 | 0.006 | 0.004 | 0.090 | 0.094 | 56.8% |
| 900 | 0.092 | 0.092 | 0.099 | −0.002 | 0.000 | 0.005 | 0.003 | 0.092 | 0.095 | 63.2% |

At 300 K the principal values are 0.0776, 0.0950 and 0.103, and the terms between branches give 90% of the mean. From 300 to 600 K the mean goes as T to the power 0.01, where particles with a classical heat capacity would give −1. The value at 50 K hangs on few modes, and is the least sure.

With the heat capacity C, the mean conductivity gives the diffusivity κ/C, which sets how fast a change of temperature spreads, and the effusivity √(κC), which sets how much heat a surface takes up.

| T (K) | κ (W/(m K)) | C (MJ/(m³ K)) | Diffusivity (mm²/s) | Effusivity (W √s/(m² K)) |
| --- | --- | --- | --- | --- |
| 100 | 0.0973 | 0.735 | 0.132 | 270 |
| 300 | 0.0919 | 0.808 | 0.114 | 270 |
| 600 | 0.0928 | 0.816 | 0.114 | 280 |

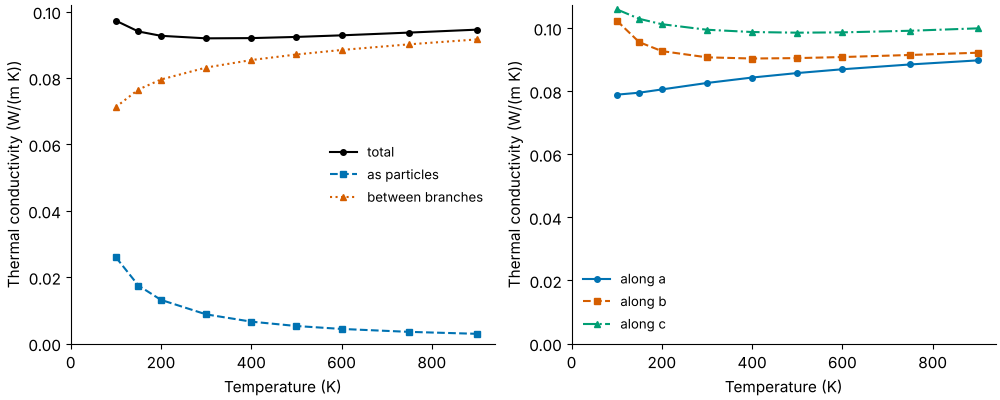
The lattice's thermal conductivity of F1, from the first run (on a mesh, with Lorentzian lines), as the mean over directions with its two parts (left), and in total along the conventional cell's axes (right).

#### Which phonons carry it

| Frequency (THz) | Particle conductivity at 300 K (mW/(m K)) |
| --- | --- |
| 0.00 to 0.32 | 4.9 |
| 0.32 to 0.63 | 2.0 |
| 0.63 to 0.95 | 0.4 |
| 0.95 to 1.27 | 0.2 |
| 1.27 to 1.58 | 0.2 |
| 1.58 to 1.90 | 0.1 |
| 1.90 to 2.22 | 0.2 |
| 2.22 to 2.53 | 0.0 |
| 2.53 to 2.85 | 0.1 |
| 2.85 to 3.17 | 0.0 |
| 3.17 to 3.48 | 0.0 |
| 3.48 to 3.80 | 0.3 |
| 3.80 to 4.12 | 0.1 |
| 4.12 to 4.43 | 0.0 |
| 4.43 to 4.75 | 0.0 |
| 4.75 to 5.07 | 0.1 |
| 5.07 to 5.38 | 0.0 |
| 5.38 to 5.70 | 0.1 |
| 5.70 to 6.02 | 0.0 |
| 6.02 to 6.33 | 0.0 |

| Mean free path up to (nm) | Share of the particle conductivity |
| --- | --- |
| 0.030 | 0.9% |
| 0.060 | 5.1% |
| 0.12 | 13.2% |
| 0.24 | 20.7% |
| 0.48 | 29.7% |
| 0.96 | 41.6% |
| 1.9 | 61.7% |
| 3.9 | 83.0% |
| 7.7 | 96.1% |

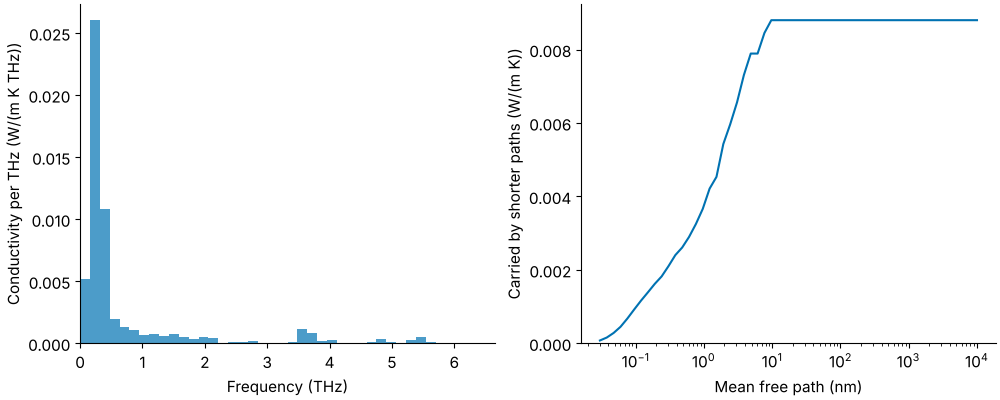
Which phonons of F1 carry the particle part of the conductivity at 300 K, by frequency (left) and accumulated over mean free path (right). Half of it comes from under 0.3 THz, and half from paths shorter than 1.4 nm.

Walls a distance L apart add a rate of about v/L to each mode. This is the mean conductivity with them, taking the terms between branches as unchanged, beside that of an isotopically pure crystal.

| T (K) | Large crystal | L = 10 nm | L = 30 nm | L = 100 nm | L = 1,000 nm | No isotopes |
| --- | --- | --- | --- | --- | --- | --- |
| 100 | 0.0973 | 0.0891 | 0.0932 | 0.0957 | 0.0971 | 0.0973 |
| 300 | 0.0919 | 0.0906 | 0.0914 | 0.0918 | 0.0919 | 0.0919 |
| 600 | 0.0928 | 0.0925 | 0.0927 | 0.0928 | 0.0928 | 0.0928 |

#### Convergence

At 300 K, as means over directions in W/(m K):

| Run | Wave vectors | Range of the constants (Å) | As particles | Between branches | Total |
| --- | --- | --- | --- | --- | --- |
| Main | 120 | 6.63 | 0.009 | 0.083 | 0.092 |
| Coarser mesh | 48 | 6.63 | 0.007 | 0.083 | 0.090 |
| Coarser mesh and shorter range | 48 | 5.44 | 0.040 | 0.072 | 0.112 |

The runs' differences give an error bar on the mean at 300 K. Where the finer mesh gives more, what a mesh misses is taken to go as its spacing.

| Source | Arithmetic | Change (W/(m K)) |
| --- | --- | --- |
| Mesh, carried on to an endless one | (0.092 − 0.090)/(∛(120/48) − 1) | 0.006 |
| Range of the constants | 0.112 − 0.090 | 0.022 |

The root of the sum of their squares is 0.023 W/(m K).

A finite mesh misses the longest sound waves, and relaxation times treat collisions that keep the crystal momentum as if they resisted the flow. Both tend to make the value too low, and leaving out four-phonon scattering and defects makes it too high.

### The polymorph's values

At 300 K the mean is 0.092 ± 0.023 W/(m K). That bar is the mean's alone, and covers the mesh and the range of the third-order constants, but those constants weren't tested against DFT for F1. It doesn't cover the harmonic supercell's size, four-phonon scattering, the shift of frequencies with temperature or defects, which may matter more.

At 300 K F1 conducts 0.0826, 0.0907 and 0.0995 W/(m K) along its conventional axes a, b and c. Half of its particle part comes from mean free paths under 1.4 nm, and grains of 30 nm would bring the mean down to 0.0914 W/(m K).

In F1 a shorter range for the third-order constants changes the value by 24%, so it isn't converged in that range. In F1 the modes' widths at 300 K average 26% of their frequencies, counting none as over 100%, and modes wider than their frequency hold 0.2% of the heat capacity. The theory takes the widths to be small, so the value is far rougher than its bar. For these phonons DFT's structure of F1 was relaxed afresh in PET-MAD, which changed it by 7.2% in volume and up to 0.71 Å in an atom's place. The phonons are those of the result, which can differ from the search's structure too. In F1 57% of the rms force at 600 K isn't harmonic, so its values at that temperature and above are rough. For Ra in F1 45% of the rms force isn't harmonic at 300 K, so that element's motion is rough from there. No separate long-range electric term is added to the phonons, so the splitting of longitudinal from transverse optical modes is missing at Γ and rough near it. The values are for a perfect crystal, and assume that the phase survives at each temperature.

Relaxed in PET-MAD, F1 has the same structure as S18, with no atom over 0.01 Å from its counterpart. So these values are that one structure's, and can't tell those polymorphs apart.

Further known sources of error: the Lorentzian lines, which overstate the terms between branches.

## Inelastic neutron scattering of polymorph F1

The potential here is PET-MAD (pet-mad-s v1.6.0), an open one that learned r²SCAN and covers these elements. It has no spin–orbit coupling, and no bar covers that. Ra is given a mass of 226.03, and the heat and damage of radioactive decay are left out.

A neutron that creates a phonon loses that phonon's energy, so the scattering at each momentum transfer Q maps the spectrum. For one mode of angular frequency ω and eigenvector e, the strength is |Σ b·exp(−Q·U·Q/2)·(Q·e)/√m|²·(n + 1)·ħ/(2ω). Σ runs over the primitive cell's N atoms, b is the natural element's coherent scattering length in pymatgen's table, U the atom's mean square displacement, m its mass and n the mode's occupation. The dynamical matrix is taken at Q with the atoms' positions in its phases, so e already holds the phase factor through which the atoms interfere. S(Q, E) is the sum of the strengths in an energy bin, averaged over the directions of Q, and divided by N and by the bin's width. Modes under 0.1 THz are left out.

Polymorph F1's values are those of ordering F1-1 (P1, 36 atoms) alone. It stands for 100% of the weight at 300 K, which is its own and that of any other orderings that weren't calculated and are assigned to it. It is periodic, so disorder among the sites isn't included.

### Polymorph F1

The phonons are PET-MAD's, from a supercell of 144 atoms. In each of 40 shells of Q, 0.25 1/Å thick, 100 vectors were drawn at random. The table gives S(Q, E) in thousandths of fm² per meV and atom, averaged over ranges of Q in 1/Å. Empty rows are skipped. Below the optical modes the scattering comes from few of the vectors, and is the least sure. Warming fills the low modes, but its thermal factor also weakens every one-phonon line, so the warm spectrum can lie under the cold one at high energies.

| Energy (meV) | 20 K, Q 0 to 2 | 20 K, Q 2 to 4 | 20 K, Q 4 to 6 | 20 K, Q 6 to 8 | 20 K, Q 8 to 10 | 300 K, Q 2 to 10 |
| --- | --- | --- | --- | --- | --- | --- |
| 0.0 to 0.7 | 14.7 | 99.9 | 171.9 | 341.0 | 533.3 | 624.4 |
| 0.7 to 1.4 | 28.6 | 185.1 | 450.9 | 894.7 | 1244.4 | 1325.1 |
| 1.4 to 2.0 | 29.2 | 220.0 | 562.3 | 977.2 | 1412.4 | 1219.2 |
| 2.0 to 2.7 | 29.9 | 211.0 | 543.3 | 878.7 | 1220.4 | 869.9 |
| 2.7 to 3.4 | 21.9 | 159.2 | 398.4 | 697.1 | 958.2 | 608.7 |
| 3.4 to 4.1 | 17.3 | 132.0 | 331.6 | 570.0 | 804.4 | 480.1 |
| 4.1 to 4.8 | 14.1 | 110.1 | 277.0 | 472.6 | 684.5 | 367.6 |
| 4.8 to 5.4 | 12.8 | 99.4 | 253.8 | 431.6 | 612.2 | 301.2 |
| 5.4 to 6.1 | 12.2 | 89.2 | 227.4 | 386.4 | 564.7 | 250.8 |
| 6.1 to 6.8 | 10.2 | 83.3 | 211.9 | 370.4 | 528.5 | 224.0 |
| 6.8 to 7.5 | 8.0 | 62.0 | 159.7 | 280.9 | 414.9 | 156.5 |
| 7.5 to 8.2 | 7.5 | 57.6 | 145.0 | 255.7 | 378.7 | 139.4 |
| 8.2 to 8.9 | 5.1 | 36.6 | 92.1 | 168.7 | 235.9 | 85.0 |
| 8.9 to 9.5 | 3.0 | 19.5 | 52.1 | 95.2 | 132.0 | 48.4 |
| 9.5 to 10.2 | 2.7 | 16.9 | 43.5 | 80.4 | 117.9 | 37.7 |
| 10.2 to 10.9 | 2.8 | 17.4 | 44.7 | 78.7 | 115.3 | 35.9 |
| 10.9 to 11.6 | 1.7 | 10.1 | 27.3 | 51.0 | 73.4 | 23.4 |
| 11.6 to 12.3 | 1.4 | 9.9 | 23.8 | 44.1 | 64.9 | 18.8 |
| 14.3 to 15.0 | 3.4 | 17.8 | 44.8 | 77.7 | 116.5 | 34.7 |
| 15.0 to 15.7 | 1.0 | 5.4 | 14.0 | 26.1 | 37.8 | 11.5 |
| 15.7 to 16.3 | 1.4 | 9.0 | 23.1 | 41.1 | 58.5 | 12.0 |
| 16.3 to 17.0 | 2.6 | 14.6 | 37.0 | 67.3 | 95.9 | 23.9 |
| 19.1 to 19.7 | 1.0 | 4.9 | 11.8 | 20.1 | 30.4 | 4.9 |
| 19.7 to 20.4 | 1.0 | 4.6 | 11.3 | 20.9 | 29.9 | 5.6 |
| 20.4 to 21.1 | 0.0 | 0.0 | 0.0 | 0.0 | 0.0 | 0.0 |
| 21.1 to 21.8 | 0.5 | 2.0 | 5.1 | 9.4 | 12.6 | 2.3 |
| 21.8 to 22.5 | 0.9 | 3.8 | 9.7 | 18.7 | 27.4 | 4.3 |
| 22.5 to 23.2 | 0.9 | 3.7 | 9.5 | 17.2 | 25.7 | 4.0 |
| 23.2 to 23.8 | 0.4 | 1.9 | 4.4 | 8.7 | 13.6 | 1.8 |
| 24.5 to 25.2 | 0.4 | 1.5 | 3.9 | 7.4 | 10.4 | 1.7 |
| 25.2 to 25.9 | 0.0 | 0.2 | 0.4 | 0.8 | 1.3 | 0.2 |
| 25.9 to 26.6 | 0.4 | 1.6 | 4.0 | 7.9 | 11.9 | 1.7 |

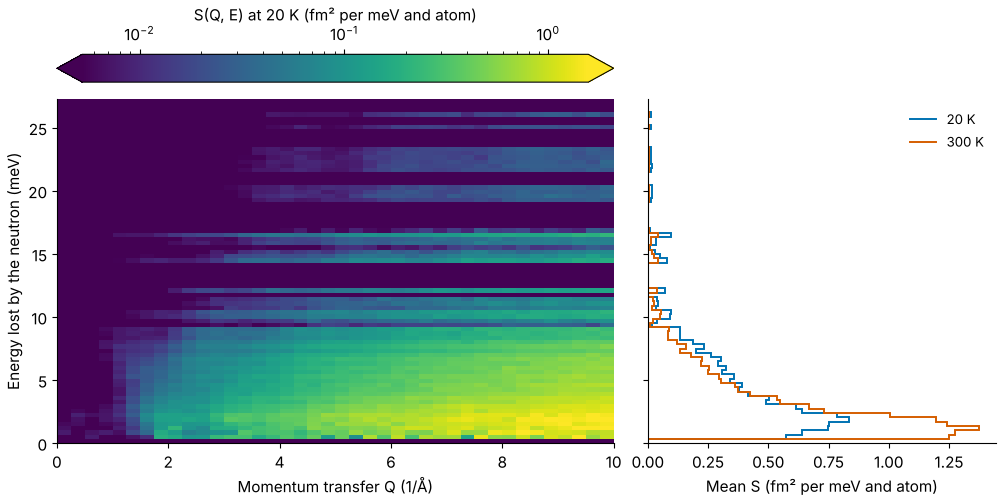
The coherent one-phonon scattering by a powder of F1 at 20 K (left, on a logarithmic scale), and its mean over Q from 2 to 10 1/Å at two temperatures (right). The speckle comes from sampling 100 vectors in each shell of Q.

These are the peaks of the mean spectrum at 20 K. A peak is a bin, 0.34 meV wide, that stands over three combined standard errors above the dip between it and any higher one. The search starts after the first bin that lies wholly above 0.1 THz, and at most the ten highest are listed.

| Energy (meV) | THz | S (fm² per meV and atom) | Standard error of S over ten batches of directions |
| --- | --- | --- | --- |
| 1.9 | 0.45 | 0.8331 | ±0.0190 |
| 5.3 | 1.28 | 0.3593 | ±0.0029 |
| 6.0 | 1.44 | 0.3255 | ±0.0033 |
| 7.7 | 1.85 | 0.2319 | ±0.0011 |
| 10.4 | 2.51 | 0.0946 | ±0.0013 |
| 11.1 | 2.68 | 0.0440 | ±0.0010 |
| 12.1 | 2.92 | 0.0713 | ±0.0011 |
| 14.5 | 3.50 | 0.0794 | ±0.0012 |
| 16.5 | 3.99 | 0.0979 | ±0.0012 |
| 19.6 | 4.73 | 0.0190 | ±0.0005 |

### Limits

As a test, six supercells were drawn from the harmonic phonons' own distribution of displacements, with zero-point motion. This is the rms force that the harmonic constants miss in them, as a share of the whole, at the first of 100, 300 and 600 K where it passes 40%. A large share need not shift an element's mean frequency much.

| T (K) | All atoms of F1 | In | I | Ho | Ra |
| --- | --- | --- | --- | --- | --- |
| 300 | 38% | 34% | 39% | 34% | 45% |
| 600 | 57% | 49% | 58% | 42% | 69% |

The bars cover the sampling alone. Incoherent scattering, absorption, scattering by several phonons and the modes' widths are left out, as is which Q and E an instrument can reach. For these phonons DFT's structure of F1 was relaxed afresh in PET-MAD, which changed it by 7.2% in volume and up to 0.71 Å in an atom's place. The phonons are those of the result, which can differ from the search's structure too. In F1 57% of the rms force at 600 K isn't harmonic, so its values at that temperature and above are rough. For Ra in F1 45% of the rms force isn't harmonic at 300 K, so that element's motion is rough from there. No separate long-range electric term is added to the phonons, so the splitting of longitudinal from transverse optical modes is missing at Γ and rough near it. Neutrons are strongly absorbed by natural In, and that absorption is left out.

Relaxed in PET-MAD, F1 has the same structure as S18, with no atom over 0.01 Å from its counterpart. So these values are that one structure's, and can't tell those polymorphs apart.

## Powder patterns and thermal motion of polymorph F1

DFT here is VASP in r²SCAN+rVV10.

The potential here is PET-MAD (pet-mad-s v1.6.0), an open one that learned r²SCAN and covers these elements. It has no spin–orbit coupling, and no bar covers that. Ra is given a mass of 226.03, and the heat and damage of radioactive decay are left out.

A powder pattern is how a laboratory would recognise the phase. The lines' places follow from the cell by Bragg's law, λ = 2d sin θ, and their strengths from the structure factor F = Σ f·exp(−2π² g·U·g)·exp(2πi g·r), summed over the atoms. Here g is the reciprocal vector of length 1/d, r an atom's place, U its tensor of mean square displacements, and f its scattering strength. For X-rays f starts at the atomic number and falls with sin θ/λ, and for neutrons it's a fixed length, which doesn't grow with the atomic number. Both come from standard tables for neutral, natural atoms. The wavelength is set to λ = 1.5406 Å (copper Kα₁) throughout.

Polymorph F1's values are those of ordering F1-1 (P1, 36 atoms) alone. It stands for 100% of the weight at 300 K, which is its own and that of any other orderings that weren't calculated and are assigned to it. It is periodic, so disorder among the sites isn't included.

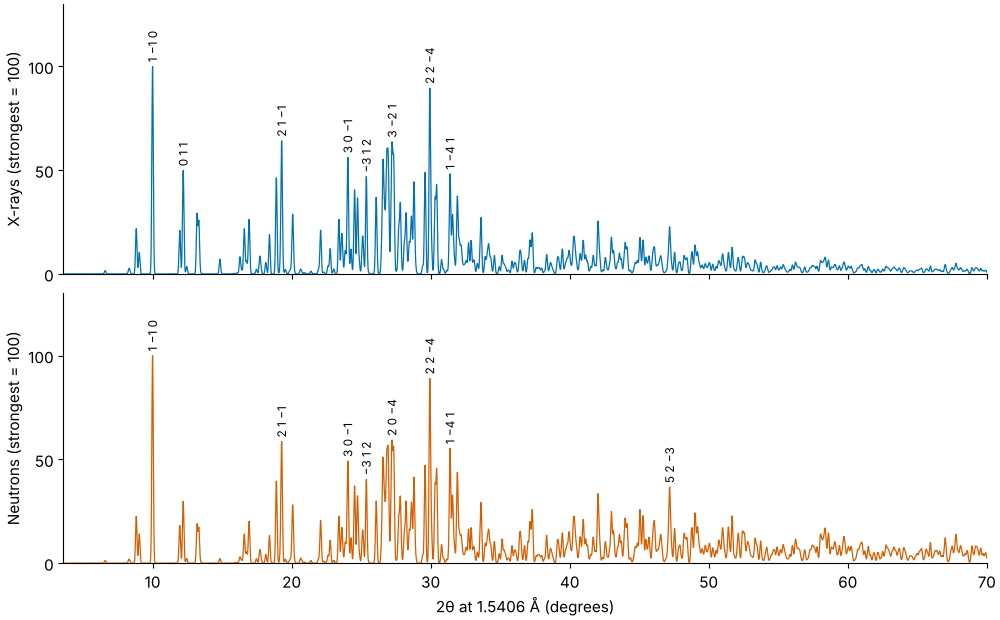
The calculated powder pattern of F1, for X-rays (top) and neutrons (bottom). Lines are given a full width of 0.12°, and some strong peaks are labelled, in the conventional cell of F1, by the reflection that adds the most at their top.

### Polymorph F1

DFT's static cell, in P1, has a = 11.343, b = 11.415 and c = 14.469 Å, with α = 105.3°, β = 102.0° and γ = 102.0°. No thermal expansion could be calculated for it, so that cell is used, and a warm sample's lines would shift.

#### Thermal motion

An atom of mass m has U = Σ E·e·e*/(m·ω²), averaged over the mesh's wave vectors and summed over the branches, where E is a mode's energy with its zero-point part and e the atom's part of its eigenvector. These come from PET-MAD's harmonic phonons, on a mesh of 8×8×6. A finite mesh misses a little of the longest waves' motion. At 300 K the distinct sites have the following, in Å², with B = 8π²U for the mean.

| Element and Wyckoff letter | x | y | z | Least U | Middle | Greatest | Mean U | B |
| --- | --- | --- | --- | --- | --- | --- | --- | --- |
| In a | 0.7323 | 0.2899 | 0.5628 | 0.0379 | 0.0462 | 0.0515 | 0.0452 | 3.57 |
| In a | 0.7583 | 0.0602 | 0.9251 | 0.0324 | 0.0358 | 0.0655 | 0.0446 | 3.52 |
| In a | 0.2504 | 0.8352 | 0.0523 | 0.0298 | 0.0342 | 0.0520 | 0.0387 | 3.05 |
| In a | 0.2513 | 0.5335 | 0.4192 | 0.0308 | 0.0359 | 0.0491 | 0.0386 | 3.05 |
| I a | 0.4042 | 0.7527 | 0.4167 | 0.0304 | 0.0638 | 0.1006 | 0.0649 | 5.13 |
| I a | 0.1175 | 0.1579 | 0.4357 | 0.0281 | 0.0326 | 0.0841 | 0.0483 | 3.81 |
| I a | 0.8482 | 0.8059 | 0.6144 | 0.0284 | 0.0433 | 0.1213 | 0.0643 | 5.08 |
| I a | 0.7451 | 0.9497 | 0.3711 | 0.0248 | 0.0350 | 0.0426 | 0.0341 | 2.69 |
| I a | 0.2208 | 0.0532 | 0.6868 | 0.0236 | 0.0456 | 0.0689 | 0.0460 | 3.63 |
| I a | 0.7964 | 0.3533 | 0.4064 | 0.0422 | 0.0573 | 0.1201 | 0.0732 | 5.78 |
| I a | 0.7051 | 0.0861 | 0.1056 | 0.0337 | 0.0475 | 0.1167 | 0.0660 | 5.21 |
| I a | 0.5061 | 0.1169 | 0.5187 | 0.0414 | 0.0457 | 0.0838 | 0.0570 | 4.50 |
| I a | 0.5808 | 0.9637 | 0.7510 | 0.0350 | 0.0498 | 0.0675 | 0.0507 | 4.01 |
| I a | 0.0246 | 0.7632 | 0.3838 | 0.0405 | 0.0437 | 0.0612 | 0.0485 | 3.83 |
| I a | 0.9233 | 0.2067 | 0.6581 | 0.0350 | 0.0418 | 0.0981 | 0.0583 | 4.60 |
| I a | 0.2585 | 0.0721 | 0.1752 | 0.0399 | 0.0478 | 0.0518 | 0.0465 | 3.67 |
| I a | 0.4356 | 0.4021 | 0.4365 | 0.0307 | 0.0393 | 0.0731 | 0.0477 | 3.77 |
| I a | 0.9218 | 0.2891 | 0.9515 | 0.0379 | 0.0613 | 0.0807 | 0.0600 | 4.73 |
| I a | 0.5572 | 0.6702 | 0.8718 | 0.0292 | 0.0459 | 0.0753 | 0.0501 | 3.96 |
| I a | 0.3858 | 0.4273 | 0.1535 | 0.0283 | 0.0297 | 0.1216 | 0.0599 | 4.73 |
| I a | 0.2204 | 0.4537 | 0.8690 | 0.0289 | 0.0398 | 0.0585 | 0.0424 | 3.35 |
| I a | 0.7413 | 0.5999 | 0.1401 | 0.0255 | 0.0458 | 0.0720 | 0.0478 | 3.77 |
| I a | 0.2656 | 0.8587 | 0.8737 | 0.0362 | 0.0536 | 0.1302 | 0.0733 | 5.79 |
| I a | 0.2008 | 0.5703 | 0.6009 | 0.0392 | 0.0452 | 0.0881 | 0.0575 | 4.54 |
| I a | 0.0562 | 0.6674 | 0.0691 | 0.0339 | 0.0465 | 0.0904 | 0.0570 | 4.50 |
| I a | 0.0608 | 0.3983 | 0.2540 | 0.0351 | 0.0495 | 0.0831 | 0.0559 | 4.41 |
| I a | 0.5145 | 0.2913 | 0.9026 | 0.0383 | 0.0395 | 0.0471 | 0.0416 | 3.29 |
| I a | 0.4672 | 0.7919 | 0.1450 | 0.0300 | 0.0397 | 0.0543 | 0.0413 | 3.26 |
| I a | 0.7309 | 0.4896 | 0.7147 | 0.0454 | 0.0617 | 0.0713 | 0.0595 | 4.69 |
| I a | 0.9244 | 0.9082 | 0.9324 | 0.0368 | 0.0536 | 0.0705 | 0.0536 | 4.24 |
| Ho a | 0.9814 | 0.9777 | 0.5254 | 0.0216 | 0.0278 | 0.0416 | 0.0303 | 2.40 |
| Ho a | 0.4819 | 0.5386 | 0.0061 | 0.0243 | 0.0297 | 0.0424 | 0.0321 | 2.54 |
| Ra a | 0.6658 | 0.6170 | 0.3710 | 0.0262 | 0.0382 | 0.0650 | 0.0431 | 3.40 |
| Ra a | 0.9379 | 0.9249 | 0.1973 | 0.0292 | 0.0334 | 0.0466 | 0.0364 | 2.87 |
| Ra a | 0.1941 | 0.1643 | 0.9395 | 0.0283 | 0.0368 | 0.0575 | 0.0408 | 3.22 |
| Ra a | 0.3868 | 0.3615 | 0.6721 | 0.0274 | 0.0418 | 0.0546 | 0.0413 | 3.26 |

| T (K) | Mean U of In | Mean U of I | Mean U of Ho | Mean U of Ra |
| --- | --- | --- | --- | --- |
| 0 | 0.0025 | 0.0032 | 0.0018 | 0.0021 |
| 100 | 0.0142 | 0.0183 | 0.0106 | 0.0136 |
| 200 | 0.0279 | 0.0361 | 0.0209 | 0.0270 |
| 300 | 0.0418 | 0.0541 | 0.0312 | 0.0404 |
| 400 | 0.0556 | 0.0720 | 0.0416 | 0.0538 |
| 600 | 0.0834 | 0.1079 | 0.0624 | 0.0807 |
| 900 | 0.1250 | 0.1619 | 0.0935 | 0.1211 |

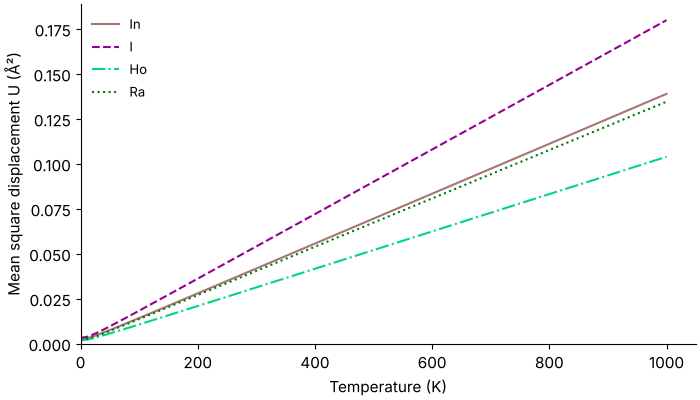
The harmonic mean square displacement along one direction in F1, averaged over directions and over each element's atoms. What remains at 0 K is zero-point motion.

#### The strongest X-ray line, worked through

For 1 −1 0, d = 8.8383 Å, so 2θ = 10.00° and sin θ/λ = 0.0566 per Å. Each element's sum is over its atoms in the calculated cell of 36, and holds their phases and thermal factors.

| Element | f (electrons) | Sum, real part | Imaginary part |
| --- | --- | --- | --- |
| In | 47.72 | −2.295 | −1.049 |
| I | 51.62 | −0.240 | −1.139 |
| Ho | 65.32 | 1.917 | −0.322 |
| Ra | 85.68 | 3.867 | 0.717 |

Adding f times each sum gives |F| = 341.6 electrons. The line's strength is |F|² times the number of equivalent reflections, 2, times the Lorentz and polarisation factor (1 + cos²2θ)/(sin²θ·cos θ) = 260.3. Neutrons have the same form without the factor 1 + cos²2θ.

#### Lines

From 2θ = 3.1° to 70°, 755 distinct reflections reach 1% of the strongest for X-rays or for neutrons. These are the 150 strongest. Reflections that overlap are listed apart.

| h k l | d (Å) | 2θ (°) | Equivalents | X-ray F (electrons) | X-ray strength (strongest = 100) | Neutron F (fm) | Neutron strength (strongest = 100) |
| --- | --- | --- | --- | --- | --- | --- | --- |
| 0 1 −1 | 10.0103 | 8.83 | 2 | 140.8 | 21.8 | 18.4 | 22.5 |
| 1 0 −1 | 9.7710 | 9.04 | 2 | 99.4 | 10.4 | 14.9 | 14.1 |
| 1 −1 0 | 8.8383 | 10.00 | 2 | 341.6 | 100.0 | 43.8 | 100.0 |
| 1 0 1 | 7.3977 | 11.95 | 2 | 187.4 | 21.0 | 22.3 | 18.1 |
| 0 1 1 | 7.2467 | 12.20 | 2 | 288.3 | 47.6 | 28.2 | 27.9 |
| 0 0 2 | 6.7018 | 13.20 | 2 | 236.9 | 27.4 | 24.2 | 17.6 |
| 1 1 0 | 6.6369 | 13.33 | 2 | 226.8 | 24.6 | 23.7 | 16.5 |
| 1 1 −2 | 5.9649 | 14.84 | 2 | 136.3 | 7.2 | 9.7 | 2.2 |
| 1 −1 2 | 5.4391 | 16.28 | 2 | 160.4 | 8.2 | 12.2 | 3.0 |
| 1 −2 1 | 5.3386 | 16.59 | 2 | 246.6 | 18.6 | 25.8 | 12.7 |
| 0 2 0 | 5.2867 | 16.76 | 2 | 139.2 | 5.8 | 16.6 | 5.2 |
| −2 1 1 | 5.2291 | 16.94 | 2 | 280.4 | 23.1 | 30.7 | 17.3 |
| 0 2 −2 | 5.0052 | 17.71 | 2 | 167.7 | 7.5 | 18.3 | 5.6 |
| 2 0 −2 | 4.8855 | 18.14 | 2 | 146.8 | 5.5 | 16.1 | 4.1 |
| 2 −1 1 | 4.8165 | 18.41 | 2 | 276.6 | 19.0 | 29.2 | 13.3 |
| −1 2 1 | 4.6925 | 18.90 | 2 | 150.0 | 5.3 | 12.4 | 2.3 |
| 0 1 −3 | 4.6909 | 18.90 | 2 | 418.7 | 41.1 | 50.2 | 37.4 |
| 1 2 −1 | 4.6082 | 19.25 | 2 | 231.9 | 12.2 | 27.7 | 11.0 |
| 1 0 −3 | 4.6026 | 19.27 | 2 | 171.1 | 6.6 | 21.5 | 6.6 |
| 2 1 −1 | 4.5975 | 19.29 | 2 | 456.6 | 46.9 | 54.8 | 42.7 |
| 2 −2 0 | 4.4192 | 20.08 | 2 | 366.0 | 27.8 | 45.5 | 27.3 |
| 1 1 2 | 4.0217 | 22.09 | 2 | 341.5 | 19.8 | 42.1 | 19.4 |
| 1 2 −3 | 3.9015 | 22.77 | 2 | 275.8 | 12.1 | 32.6 | 11.0 |
| 1 −2 3 | 3.7990 | 23.40 | 2 | 417.7 | 26.3 | 48.1 | 22.6 |
| 1 −3 1 | 3.7708 | 23.57 | 2 | 221.2 | 7.3 | 24.7 | 5.9 |
| 1 0 3 | 3.7635 | 23.62 | 2 | 296.6 | 13.0 | 34.9 | 11.7 |
| 2 1 1 | 3.7275 | 23.85 | 2 | 259.3 | 9.7 | 30.1 | 8.5 |
| 1 2 1 | 3.7008 | 24.03 | 2 | 281.3 | 11.3 | 27.8 | 7.2 |
| 2 0 2 | 3.6989 | 24.04 | 2 | 265.8 | 10.1 | 36.2 | 12.2 |
| 3 0 −1 | 3.6978 | 24.05 | 2 | 460.8 | 30.2 | 52.0 | 25.2 |
| 3 −1 0 | 3.6921 | 24.08 | 2 | 213.0 | 6.4 | 25.8 | 6.2 |
| 1 −3 0 | 3.6648 | 24.27 | 2 | 273.9 | 10.5 | 32.7 | 9.8 |
| −2 2 2 | 3.6274 | 24.52 | 2 | 470.2 | 30.2 | 54.5 | 26.6 |
| 0 2 2 | 3.6233 | 24.55 | 2 | 289.0 | 11.4 | 36.1 | 11.7 |
| 1 −3 2 | 3.5960 | 24.74 | 2 | 519.7 | 36.2 | 60.4 | 32.1 |
| 2 2 −1 | 3.5463 | 25.09 | 2 | 296.0 | 11.4 | 33.9 | 9.8 |
| 0 1 −4 | 3.5382 | 25.15 | 2 | 268.3 | 9.3 | 31.4 | 8.4 |
| −3 1 2 | 3.5073 | 25.37 | 2 | 607.2 | 46.9 | 69.4 | 40.3 |
| 2 −3 1 | 3.4140 | 26.08 | 2 | 526.2 | 33.2 | 57.6 | 26.4 |
| 0 2 −4 | 3.3598 | 26.51 | 2 | 294.4 | 10.0 | 39.3 | 11.9 |
| 0 0 4 | 3.3509 | 26.58 | 2 | 646.1 | 48.1 | 75.2 | 43.3 |
| −1 3 1 | 3.3385 | 26.68 | 2 | 413.3 | 19.5 | 50.4 | 19.3 |
| 0 3 −3 | 3.3368 | 26.69 | 2 | 210.4 | 5.1 | 26.4 | 5.3 |
| 2 2 −3 | 3.3274 | 26.77 | 2 | 357.8 | 14.5 | 42.1 | 13.4 |
| 2 2 0 | 3.3184 | 26.84 | 2 | 641.2 | 46.4 | 74.6 | 41.9 |
| 1 3 −2 | 3.3070 | 26.94 | 2 | 594.6 | 39.6 | 70.7 | 37.4 |
| 1 2 −4 | 3.3023 | 26.98 | 2 | 370.2 | 15.3 | 44.5 | 14.7 |
| 2 0 −4 | 3.2775 | 27.19 | 2 | 590.1 | 38.2 | 71.0 | 37.0 |
| 3 −2 1 | 3.2696 | 27.25 | 2 | 573.4 | 35.9 | 65.3 | 31.2 |
| 2 −1 3 | 3.2587 | 27.35 | 2 | 556.8 | 33.6 | 68.3 | 33.9 |
| 3 0 −3 | 3.2570 | 27.36 | 2 | 373.2 | 15.1 | 45.5 | 15.1 |
| 3 0 1 | 3.2186 | 27.69 | 2 | 384.9 | 15.6 | 48.0 | 16.4 |
| 2 −3 2 | 3.2158 | 27.72 | 2 | 230.1 | 5.6 | 25.2 | 4.5 |
| −2 3 1 | 3.2044 | 27.82 | 2 | 557.9 | 32.6 | 65.9 | 30.6 |
| 1 −1 4 | 3.1729 | 28.10 | 2 | 348.3 | 12.4 | 42.0 | 12.2 |
| −1 2 3 | 3.1580 | 28.24 | 2 | 526.4 | 28.1 | 64.5 | 28.5 |
| 1 3 −3 | 3.1346 | 28.45 | 2 | 312.8 | 9.8 | 39.4 | 10.5 |
| 1 2 2 | 3.1208 | 28.58 | 2 | 308.8 | 9.4 | 38.3 | 9.8 |
| 3 1 0 | 3.1149 | 28.63 | 2 | 452.1 | 20.1 | 56.9 | 21.5 |
| 1 3 0 | 3.0985 | 28.79 | 2 | 531.8 | 27.5 | 62.6 | 25.9 |
| −1 1 4 | 3.0951 | 28.82 | 2 | 426.1 | 17.6 | 49.7 | 16.2 |
| 3 −1 2 | 3.0157 | 29.60 | 2 | 728.4 | 48.6 | 86.6 | 46.8 |
| 2 2 −4 | 2.9824 | 29.94 | 2 | 986.6 | 87.1 | 118.7 | 86.2 |
| 2 2 1 | 2.9717 | 30.05 | 2 | 312.1 | 8.6 | 38.6 | 9.1 |
| 3 −3 0 | 2.9461 | 30.31 | 2 | 601.0 | 31.5 | 74.2 | 32.9 |
| −1 3 2 | 2.9347 | 30.43 | 2 | 571.6 | 28.2 | 71.3 | 30.2 |
| 0 1 4 | 2.9345 | 30.44 | 2 | 382.8 | 12.7 | 47.2 | 13.2 |
| 2 −3 3 | 2.9021 | 30.79 | 2 | 271.8 | 6.2 | 37.4 | 8.1 |
| 1 3 −4 | 2.8485 | 31.38 | 2 | 503.9 | 20.5 | 66.1 | 24.4 |
| 1 −4 1 | 2.8460 | 31.41 | 2 | 598.4 | 28.9 | 75.9 | 32.2 |
| −4 1 1 | 2.8334 | 31.55 | 2 | 384.9 | 11.8 | 51.9 | 14.9 |
| 1 −3 4 | 2.8314 | 31.57 | 2 | 330.0 | 8.7 | 40.5 | 9.1 |
| 3 0 2 | 2.8293 | 31.60 | 2 | 256.9 | 5.3 | 32.3 | 5.8 |
| 3 1 −4 | 2.8038 | 31.89 | 2 | 356.8 | 9.9 | 48.8 | 12.9 |
| −3 2 3 | 2.8002 | 31.93 | 2 | 575.0 | 25.7 | 73.8 | 29.5 |
| 1 0 −5 | 2.7900 | 32.05 | 2 | 407.5 | 12.8 | 46.4 | 11.6 |
| 3 2 −3 | 2.7466 | 32.58 | 2 | 255.1 | 4.9 | 32.6 | 5.6 |
| −3 1 4 | 2.7343 | 32.73 | 2 | 350.1 | 9.0 | 44.6 | 10.3 |
| 2 −2 4 | 2.7196 | 32.91 | 2 | 439.2 | 14.1 | 53.7 | 14.8 |
| 2 −1 4 | 2.7077 | 33.06 | 2 | 252.7 | 4.6 | 32.7 | 5.4 |
| 4 −2 0 | 2.7008 | 33.14 | 2 | 264.8 | 5.0 | 34.4 | 6.0 |
| 2 −4 2 | 2.6693 | 33.55 | 2 | 282.5 | 5.6 | 37.0 | 6.8 |
| 4 0 0 | 2.6639 | 33.62 | 2 | 521.0 | 18.9 | 64.3 | 20.4 |
| 2 1 3 | 2.6616 | 33.65 | 2 | 294.2 | 6.0 | 35.9 | 6.3 |
| 1 2 3 | 2.6401 | 33.93 | 2 | 308.6 | 6.5 | 39.5 | 7.5 |
| −1 2 4 | 2.6316 | 34.04 | 2 | 251.9 | 4.3 | 33.3 | 5.3 |
| 2 2 −5 | 2.6202 | 34.19 | 2 | 321.4 | 6.9 | 40.5 | 7.8 |
| 2 3 −4 | 2.5913 | 34.59 | 2 | 285.8 | 5.3 | 35.9 | 6.0 |
| −2 3 3 | 2.5523 | 35.13 | 2 | 313.6 | 6.2 | 42.7 | 8.3 |
| 0 4 −4 | 2.5026 | 35.85 | 2 | 264.9 | 4.2 | 36.7 | 5.9 |
| 3 0 3 | 2.4659 | 36.41 | 2 | 365.8 | 7.8 | 51.3 | 11.2 |
| 1 −3 5 | 2.4608 | 36.48 | 2 | 339.4 | 6.7 | 43.5 | 8.0 |
| 4 −3 1 | 2.4283 | 36.99 | 2 | 293.5 | 4.9 | 41.8 | 7.2 |
| 0 1 5 | 2.4200 | 37.12 | 2 | 402.0 | 9.1 | 53.1 | 11.6 |
| 3 2 1 | 2.4177 | 37.16 | 2 | 324.2 | 5.9 | 40.2 | 6.6 |
| 2 3 1 | 2.4085 | 37.31 | 2 | 425.5 | 10.0 | 55.4 | 12.5 |
| 4 −2 2 | 2.4082 | 37.31 | 2 | 313.7 | 5.5 | 43.0 | 7.5 |
| −2 4 2 | 2.3462 | 38.33 | 2 | 380.2 | 7.6 | 52.4 | 10.6 |
| 2 −2 5 | 2.3310 | 38.59 | 2 | 292.0 | 4.4 | 37.9 | 5.5 |
| 2 0 −6 | 2.3013 | 39.11 | 2 | 295.7 | 4.4 | 39.5 | 5.8 |
| 3 3 −4 | 2.2809 | 39.48 | 2 | 417.9 | 8.5 | 52.0 | 9.9 |
| 4 1 1 | 2.2625 | 39.81 | 2 | 339.1 | 5.5 | 41.5 | 6.2 |
| 3 −3 4 | 2.2548 | 39.95 | 2 | 367.9 | 6.4 | 48.3 | 8.4 |
| 1 4 −5 | 2.2319 | 40.38 | 2 | 366.5 | 6.3 | 47.2 | 7.8 |
| −4 3 3 | 2.2027 | 40.94 | 2 | 301.3 | 4.1 | 38.8 | 5.2 |
| 0 5 −1 | 2.2005 | 40.98 | 2 | 337.5 | 5.1 | 44.1 | 6.7 |
| 4 1 −5 | 2.1917 | 41.15 | 2 | 399.0 | 7.1 | 51.8 | 9.2 |
| 4 −1 3 | 2.1650 | 41.69 | 2 | 375.5 | 6.1 | 51.0 | 8.7 |
| 1 −3 6 | 2.1483 | 42.02 | 2 | 574.2 | 14.0 | 74.3 | 18.2 |
| −1 1 6 | 2.1468 | 42.05 | 2 | 437.2 | 8.1 | 57.1 | 10.7 |
| 2 4 0 | 2.1420 | 42.15 | 2 | 321.2 | 4.4 | 41.3 | 5.6 |
| 1 5 −2 | 2.1020 | 43.00 | 2 | 329.8 | 4.4 | 44.1 | 6.1 |
| 5 −3 0 | 2.1015 | 43.01 | 2 | 509.1 | 10.5 | 67.6 | 14.4 |
| 1 5 −3 | 2.0961 | 43.12 | 2 | 368.1 | 5.4 | 50.5 | 8.0 |
| 5 1 −2 | 2.0939 | 43.17 | 2 | 405.4 | 6.6 | 52.6 | 8.7 |
| −3 1 6 | 2.0818 | 43.43 | 2 | 345.5 | 4.7 | 46.4 | 6.7 |
| −3 4 3 | 2.0746 | 43.59 | 2 | 318.0 | 4.0 | 42.2 | 5.5 |
| −5 1 4 | 2.0691 | 43.71 | 2 | 423.4 | 7.0 | 56.8 | 9.9 |
| 1 5 −1 | 2.0577 | 43.97 | 2 | 436.5 | 7.3 | 58.9 | 10.5 |
| 3 −2 5 | 2.0512 | 44.11 | 2 | 337.3 | 4.3 | 45.5 | 6.2 |
| 1 4 2 | 2.0496 | 44.15 | 2 | 341.4 | 4.4 | 46.1 | 6.4 |
| 5 0 1 | 2.0193 | 44.85 | 2 | 318.4 | 3.7 | 43.5 | 5.5 |
| 1 −4 6 | 2.0115 | 45.03 | 2 | 398.1 | 5.8 | 54.2 | 8.6 |
| 2 2 4 | 2.0108 | 45.05 | 2 | 417.5 | 6.3 | 56.1 | 9.1 |
| 4 0 −6 | 2.0092 | 45.09 | 2 | 370.1 | 5.0 | 50.1 | 7.3 |
| 0 5 −5 | 2.0021 | 45.26 | 2 | 350.4 | 4.4 | 44.7 | 5.8 |
| 0 1 −7 | 2.0001 | 45.30 | 2 | 493.9 | 8.8 | 65.9 | 12.5 |
| 0 5 1 | 1.9927 | 45.48 | 2 | 347.3 | 4.3 | 45.3 | 5.9 |
| 0 3 −7 | 1.9684 | 46.07 | 2 | 382.5 | 5.1 | 54.7 | 8.4 |
| 1 2 5 | 1.9670 | 46.11 | 2 | 431.5 | 6.4 | 59.2 | 9.8 |
| 1 3 4 | 1.9492 | 46.55 | 2 | 376.2 | 4.8 | 53.8 | 8.0 |
| 4 2 −6 | 1.9291 | 47.07 | 2 | 357.8 | 4.2 | 47.6 | 6.1 |
| 5 2 −3 | 1.9249 | 47.18 | 2 | 534.1 | 9.4 | 75.2 | 15.2 |
| 3 0 −7 | 1.9241 | 47.20 | 2 | 499.4 | 8.2 | 70.6 | 13.4 |
| 5 −4 1 | 1.9202 | 47.30 | 2 | 394.0 | 5.1 | 56.1 | 8.4 |
| 3 −5 4 | 1.9109 | 47.54 | 2 | 419.1 | 5.7 | 57.4 | 8.7 |
| −4 5 1 | 1.8961 | 47.94 | 2 | 363.3 | 4.2 | 48.2 | 6.1 |
| 5 2 −1 | 1.8815 | 48.33 | 2 | 330.1 | 3.4 | 49.7 | 6.4 |
| −6 2 2 | 1.8665 | 48.75 | 2 | 451.7 | 6.2 | 63.9 | 10.4 |
| 2 −6 3 | 1.8577 | 48.99 | 2 | 383.0 | 4.4 | 53.7 | 7.3 |
| −6 1 3 | 1.8576 | 49.00 | 2 | 372.9 | 4.2 | 54.6 | 7.5 |
| 1 4 −7 | 1.8560 | 49.04 | 2 | 320.2 | 3.1 | 45.2 | 5.1 |
| −5 3 4 | 1.8510 | 49.18 | 2 | 391.5 | 4.6 | 54.8 | 7.5 |
| 1 2 −8 | 1.8047 | 50.53 | 2 | 348.8 | 3.4 | 49.3 | 5.8 |
| 6 0 −4 | 1.7887 | 51.02 | 2 | 382.3 | 4.0 | 55.1 | 7.2 |
| 5 −5 0 | 1.7677 | 51.67 | 2 | 444.6 | 5.3 | 64.0 | 9.4 |
| 2 3 4 | 1.7676 | 51.67 | 2 | 365.1 | 3.6 | 52.3 | 6.3 |
| −6 1 5 | 1.7121 | 53.48 | 2 | 329.1 | 2.7 | 48.7 | 5.2 |
| 1 0 8 | 1.5886 | 58.01 | 2 | 351.4 | 2.5 | 52.6 | 5.3 |
| −7 1 4 | 1.5736 | 58.62 | 2 | 396.4 | 3.1 | 58.5 | 6.5 |

### Limits

As a test, six supercells were drawn from the harmonic phonons' own distribution of displacements, with zero-point motion. This is the rms force that the harmonic constants miss in them, as a share of the whole, at the first of 100, 300 and 600 K where it passes 40%. A large share need not shift an element's mean frequency much.

| T (K) | All atoms of F1 | In | I | Ho | Ra |
| --- | --- | --- | --- | --- | --- |
| 300 | 38% | 34% | 39% | 34% | 45% |
| 600 | 57% | 49% | 58% | 42% | 69% |

Texture, absorption, anomalous scattering and diffuse scattering are left out. The peaks' angles have no error bar, since PET-MAD's relaxed structure is too far from DFT's for their lines to be compared. No thermal expansion could be calculated for F1, so its cell is the static one, and a warm sample's lines would shift. Each ordering is periodic, so lines that come only from its order would be weaker, broader or absent in a disordered sample. Neutrons are strongly absorbed by natural In, and that absorption is left out. For these phonons DFT's structure of F1 was relaxed afresh in PET-MAD, which changed it by 7.2% in volume and up to 0.71 Å in an atom's place. Only the thermal motion and expansion come from the result, which can differ from the search's structure too. In F1 57% of the rms force at 600 K isn't harmonic, so its values at that temperature and above are rough. For Ra in F1 45% of the rms force isn't harmonic at 300 K, so that element's motion is rough from there. No separate long-range electric term is added to the phonons, so the splitting of longitudinal from transverse optical modes is missing at Γ and rough near it.

Relaxed in PET-MAD, F1 has the same structure as S18, with no atom over 0.01 Å from its counterpart. So the thermal motion and expansion here are that one structure's, and can't tell those polymorphs apart.

## Local structure and the atoms' vibrations of polymorph F1

The potential here is PET-MAD (pet-mad-s v1.6.0), an open one that learned r²SCAN and covers these elements. It has no spin–orbit coupling, and no bar covers that. Ra is given a mass of 226.03, and the heat and damage of radioactive decay are left out.

Total scattering and X-ray absorption fine structure see distances between atoms, blurred by vibration. Neighbours tend to move together, so the blur is less than their separate motions would give. For two atoms joined by the unit vector d, the mean square relative displacement is σ² = d·U₁·d + d·U₂·d − 2⟨(d·u₁)(d·u₂)⟩, where U is an atom's own mean square displacement and the last term is summed over all the phonons with their phases.

Polymorph F1's values are those of ordering F1-1 (P1, 36 atoms) alone. It stands for 100% of the weight at 300 K, which is its own and that of any other orderings that weren't calculated and are assigned to it. It is periodic, so disorder among the sites isn't included.

### Polymorph F1

The phonons are PET-MAD's, from a supercell of 144 atoms and a mesh of 8×8×6 wave vectors. Distances are those of its static structure, with no thermal expansion.

#### Near contacts

Each row is a set of contacts that symmetry makes equal, in the first shell of its two elements. Two elements are listed if their shortest distance is within 1.25 times the larger of their nearest-neighbour distances. A shell ends at the widest gap in their distances that begins within 1.35 times the shortest. σ² is in Å². The last column is the share of the two atoms' separate motion at 300 K that their moving together removes.

| Pair | Length (Å) | In the primitive cell | σ² at 20 K | σ² at 100 K | σ² at 200 K | σ² at 300 K | σ² at 450 K | σ² at 600 K | Correlation |
| --- | --- | --- | --- | --- | --- | --- | --- | --- | --- |
| In–I | 2.663 | 1 | 0.0014 | 0.0016 | 0.0023 | 0.0032 | 0.0046 | 0.0060 | 96% |
| In–I | 2.713 | 1 | 0.0015 | 0.0018 | 0.0027 | 0.0038 | 0.0056 | 0.0074 | 95% |
| In–I | 2.715 | 1 | 0.0015 | 0.0018 | 0.0027 | 0.0038 | 0.0056 | 0.0073 | 95% |
| In–I | 2.730 | 1 | 0.0016 | 0.0019 | 0.0030 | 0.0042 | 0.0061 | 0.0081 | 96% |
| In–I | 2.739 | 1 | 0.0017 | 0.0021 | 0.0033 | 0.0046 | 0.0067 | 0.0089 | 94% |
| In–I | 2.744 | 1 | 0.0016 | 0.0020 | 0.0031 | 0.0044 | 0.0064 | 0.0085 | 95% |
| In–I | 2.745 | 1 | 0.0017 | 0.0020 | 0.0032 | 0.0045 | 0.0066 | 0.0087 | 94% |
| In–I | 2.746 | 1 | 0.0017 | 0.0021 | 0.0032 | 0.0046 | 0.0067 | 0.0088 | 93% |
| In–I | 2.750 | 1 | 0.0017 | 0.0020 | 0.0032 | 0.0045 | 0.0066 | 0.0087 | 94% |
| In–I | 2.751 | 1 | 0.0017 | 0.0021 | 0.0033 | 0.0046 | 0.0067 | 0.0089 | 94% |
| In–I | 2.752 | 1 | 0.0017 | 0.0021 | 0.0033 | 0.0046 | 0.0068 | 0.0089 | 95% |
| In–I | 2.784 | 1 | 0.0018 | 0.0023 | 0.0036 | 0.0052 | 0.0076 | 0.0100 | 92% |
| In–I | 2.787 | 1 | 0.0018 | 0.0024 | 0.0038 | 0.0054 | 0.0080 | 0.0105 | 94% |
| In–I | 2.788 | 1 | 0.0018 | 0.0024 | 0.0040 | 0.0057 | 0.0084 | 0.0111 | 94% |
| In–I | 2.810 | 1 | 0.0019 | 0.0025 | 0.0040 | 0.0058 | 0.0085 | 0.0113 | 93% |
| In–I | 2.821 | 1 | 0.0020 | 0.0028 | 0.0046 | 0.0066 | 0.0098 | 0.0130 | 93% |
| Ho–I | 2.972 | 1 | 0.0019 | 0.0029 | 0.0050 | 0.0073 | 0.0107 | 0.0143 | 89% |
| Ho–I | 3.015 | 1 | 0.0020 | 0.0032 | 0.0055 | 0.0080 | 0.0119 | 0.0158 | 87% |
| Ho–I | 3.041 | 1 | 0.0022 | 0.0035 | 0.0062 | 0.0090 | 0.0134 | 0.0178 | 88% |
| Ho–I | 3.051 | 1 | 0.0022 | 0.0036 | 0.0064 | 0.0094 | 0.0139 | 0.0185 | 84% |
| Ho–I | 3.069 | 1 | 0.0023 | 0.0039 | 0.0069 | 0.0101 | 0.0151 | 0.0200 | 87% |
| Ho–I | 3.069 | 1 | 0.0023 | 0.0038 | 0.0068 | 0.0099 | 0.0147 | 0.0196 | 83% |
| Ho–I | 3.080 | 1 | 0.0023 | 0.0038 | 0.0069 | 0.0101 | 0.0150 | 0.0199 | 82% |
| Ho–I | 3.084 | 1 | 0.0023 | 0.0039 | 0.0069 | 0.0102 | 0.0151 | 0.0201 | 83% |
| Ho–I | 3.097 | 1 | 0.0023 | 0.0038 | 0.0068 | 0.0099 | 0.0148 | 0.0196 | 80% |
| Ho–I | 3.099 | 1 | 0.0023 | 0.0040 | 0.0071 | 0.0105 | 0.0156 | 0.0207 | 78% |
| Ho–I | 3.126 | 1 | 0.0023 | 0.0040 | 0.0071 | 0.0105 | 0.0156 | 0.0207 | 87% |
| Ho–I | 3.153 | 1 | 0.0025 | 0.0044 | 0.0080 | 0.0117 | 0.0174 | 0.0231 | 84% |
| Ra–I | 3.423 | 1 | 0.0026 | 0.0050 | 0.0092 | 0.0136 | 0.0203 | 0.0270 | 81% |
| Ra–I | 3.543 | 1 | 0.0029 | 0.0065 | 0.0123 | 0.0183 | 0.0273 | 0.0364 | 70% |
| Ra–I | 3.553 | 1 | 0.0031 | 0.0071 | 0.0134 | 0.0199 | 0.0297 | 0.0395 | 70% |
| Ra–I | 3.553 | 1 | 0.0034 | 0.0081 | 0.0155 | 0.0230 | 0.0344 | 0.0458 | 72% |
| Ra–I | 3.580 | 1 | 0.0033 | 0.0078 | 0.0149 | 0.0221 | 0.0330 | 0.0440 | 70% |
| Ra–I | 3.581 | 1 | 0.0033 | 0.0081 | 0.0155 | 0.0230 | 0.0343 | 0.0457 | 73% |
| Ra–I | 3.593 | 1 | 0.0033 | 0.0076 | 0.0146 | 0.0216 | 0.0323 | 0.0430 | 73% |
| Ra–I | 3.631 | 1 | 0.0038 | 0.0099 | 0.0191 | 0.0284 | 0.0425 | 0.0566 | 64% |
| Ra–I | 3.638 | 1 | 0.0036 | 0.0089 | 0.0170 | 0.0254 | 0.0379 | 0.0505 | 62% |
| Ra–I | 3.653 | 1 | 0.0042 | 0.0118 | 0.0228 | 0.0340 | 0.0509 | 0.0677 | 74% |
| Ra–I | 3.658 | 1 | 0.0034 | 0.0088 | 0.0168 | 0.0250 | 0.0373 | 0.0497 | 60% |
| Ra–I | 3.666 | 1 | 0.0039 | 0.0104 | 0.0200 | 0.0299 | 0.0446 | 0.0595 | 63% |
| Ra–I | 3.669 | 1 | 0.0039 | 0.0102 | 0.0196 | 0.0293 | 0.0438 | 0.0583 | 66% |
| Ra–I | 3.702 | 1 | 0.0042 | 0.0119 | 0.0230 | 0.0343 | 0.0513 | 0.0683 | 64% |
| Ra–I | 3.706 | 1 | 0.0047 | 0.0140 | 0.0272 | 0.0406 | 0.0608 | 0.0810 | 54% |
| Ra–I | 3.729 | 1 | 0.0047 | 0.0140 | 0.0272 | 0.0406 | 0.0608 | 0.0810 | 50% |
| Ra–I | 3.748 | 1 | 0.0048 | 0.0145 | 0.0284 | 0.0423 | 0.0633 | 0.0844 | 54% |
| Ra–I | 3.748 | 1 | 0.0050 | 0.0152 | 0.0296 | 0.0442 | 0.0662 | 0.0881 | 60% |
| Ra–I | 3.756 | 1 | 0.0044 | 0.0123 | 0.0239 | 0.0357 | 0.0534 | 0.0712 | 68% |
| Ra–I | 3.758 | 1 | 0.0043 | 0.0122 | 0.0237 | 0.0353 | 0.0529 | 0.0704 | 56% |
| Ra–I | 3.768 | 1 | 0.0049 | 0.0147 | 0.0287 | 0.0429 | 0.0641 | 0.0855 | 50% |
| Ra–I | 3.773 | 1 | 0.0040 | 0.0110 | 0.0213 | 0.0318 | 0.0476 | 0.0634 | 52% |
| Ra–I | 3.790 | 1 | 0.0044 | 0.0125 | 0.0242 | 0.0361 | 0.0540 | 0.0720 | 60% |
| Ra–I | 3.797 | 1 | 0.0048 | 0.0143 | 0.0278 | 0.0416 | 0.0622 | 0.0829 | 55% |
| Ra–I | 3.800 | 1 | 0.0046 | 0.0134 | 0.0261 | 0.0390 | 0.0583 | 0.0777 | 64% |
| Ra–I | 3.820 | 1 | 0.0050 | 0.0153 | 0.0298 | 0.0445 | 0.0666 | 0.0888 | 65% |
| Ra–I | 3.834 | 1 | 0.0040 | 0.0108 | 0.0208 | 0.0310 | 0.0463 | 0.0617 | 53% |
| Ra–I | 3.840 | 1 | 0.0047 | 0.0141 | 0.0275 | 0.0410 | 0.0613 | 0.0817 | 53% |
| Ra–I | 3.841 | 1 | 0.0049 | 0.0149 | 0.0291 | 0.0434 | 0.0650 | 0.0866 | 51% |
| Ra–I | 3.850 | 1 | 0.0057 | 0.0185 | 0.0363 | 0.0542 | 0.0812 | 0.1081 | 43% |
| Ra–I | 3.882 | 1 | 0.0046 | 0.0140 | 0.0272 | 0.0406 | 0.0608 | 0.0810 | 40% |
| Ra–I | 3.888 | 1 | 0.0053 | 0.0166 | 0.0325 | 0.0485 | 0.0727 | 0.0968 | 54% |
| Ra–I | 3.974 | 1 | 0.0053 | 0.0172 | 0.0337 | 0.0504 | 0.0755 | 0.1005 | 56% |

Where a shell is narrow, a measurement sees its thermal σ² and the static variance of its lengths added together. By kind, and split at any gap of over 0.2 Å, these are:

| Pair | Contacts in the primitive cell | Mean length (Å) | Static variance (Å²) | Thermal σ² at 20 K (Å²) | At 300 K | Range of lengths (Å) | Range of σ² at 300 K |
| --- | --- | --- | --- | --- | --- | --- | --- |
| In–I | 16 | 2.752 | 0.0015 | 0.0017 | 0.0047 | 2.663 to 2.821 | 0.0032 to 0.0066 |
| Ho–I | 12 | 3.071 | 0.0021 | 0.0022 | 0.0097 | 2.972 to 3.153 | 0.0073 to 0.0117 |
| Ra–I | 33 | 3.720 | 0.0144 | 0.0042 | 0.0343 | 3.423 to 3.974 | 0.0136 to 0.0542 |

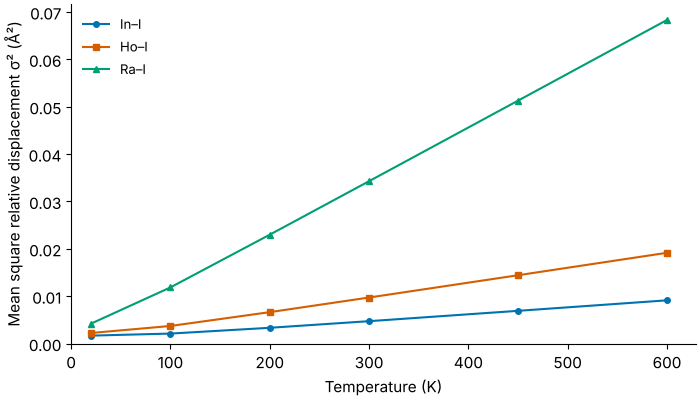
The mean σ² of each kind of near contact in F1. A stiff bond has a small value that rises slowly.

#### Pair distribution

Every pair within 13.5 Å adds a Gaussian of variance σ² at its distance. With ρᵢⱼ(r) the pairs of two elements per Å and per atom, each counted from both of its atoms, ρ the atoms per Å³ and w an element's weight, G(r) = Σ wᵢ·wⱼ·ρᵢⱼ(r)/(⟨w⟩²·r) − 4πr·ρ. Here ρ = 1/50.532. For X-rays w is taken as the atomic number, and for neutrons it is the natural element's scattering length in pymatgen's table. At 300 K, in 1/Å²:

| r (Å) | X-rays | neutrons |
| --- | --- | --- |
| 1.20 | −0.30 | −0.30 |
| 1.30 | −0.32 | −0.32 |
| 1.40 | −0.35 | −0.35 |
| 1.50 | −0.37 | −0.37 |
| 1.60 | −0.40 | −0.40 |
| 1.70 | −0.42 | −0.42 |
| 1.80 | −0.45 | −0.45 |
| 1.90 | −0.47 | −0.47 |
| 2.00 | −0.50 | −0.50 |
| 2.10 | −0.52 | −0.52 |
| 2.20 | −0.55 | −0.55 |
| 2.30 | −0.57 | −0.57 |
| 2.40 | −0.60 | −0.60 |
| 2.50 | −0.62 | −0.62 |
| 2.60 | −0.45 | −0.49 |
| 2.70 | 0.44 | 0.22 |
| 2.80 | 0.36 | 0.16 |
| 2.90 | −0.23 | −0.24 |
| 3.00 | 0.00 | 0.11 |
| 3.10 | 0.05 | 0.17 |
| 3.20 | −0.34 | −0.27 |
| 3.30 | −0.51 | −0.48 |
| 3.40 | −0.30 | −0.25 |
| 3.50 | 0.08 | 0.17 |
| 3.60 | 0.40 | 0.51 |
| 3.70 | 0.53 | 0.64 |
| 3.80 | 0.52 | 0.60 |
| 3.90 | 0.46 | 0.51 |
| 4.00 | 0.46 | 0.46 |
| 4.10 | 0.54 | 0.52 |
| 4.20 | 0.71 | 0.69 |
| 4.30 | 0.86 | 0.86 |
| 4.40 | 0.83 | 0.83 |
| 4.50 | 0.62 | 0.60 |
| 4.60 | 0.38 | 0.34 |
| 4.70 | 0.15 | 0.10 |
| 4.80 | −0.08 | −0.13 |
| 4.90 | −0.29 | −0.33 |
| 5.00 | −0.46 | −0.49 |
| 5.10 | −0.56 | −0.58 |
| 5.20 | −0.61 | −0.62 |
| 5.30 | −0.62 | −0.62 |
| 5.40 | −0.62 | −0.61 |
| 5.50 | −0.62 | −0.61 |
| 5.60 | −0.62 | −0.61 |
| 5.70 | −0.59 | −0.57 |
| 5.80 | −0.50 | −0.49 |
| 5.90 | −0.37 | −0.35 |
| 6.00 | −0.21 | −0.20 |
| 6.10 | −0.08 | −0.08 |
| 6.20 | −0.01 | −0.02 |
| 6.30 | 0.04 | 0.02 |
| 6.40 | 0.13 | 0.11 |
| 6.50 | 0.26 | 0.25 |
| 6.60 | 0.39 | 0.39 |
| 6.70 | 0.48 | 0.48 |
| 6.80 | 0.50 | 0.49 |
| 6.90 | 0.46 | 0.45 |
| 7.00 | 0.39 | 0.38 |
| 7.10 | 0.29 | 0.29 |
| 7.20 | 0.17 | 0.17 |
| 7.30 | 0.04 | 0.03 |
| 7.40 | −0.08 | −0.10 |
| 7.50 | −0.16 | −0.19 |
| 7.60 | −0.19 | −0.23 |
| 7.70 | −0.17 | −0.21 |
| 7.80 | −0.12 | −0.16 |
| 7.90 | −0.06 | −0.10 |
| 8.00 | 0.00 | −0.04 |

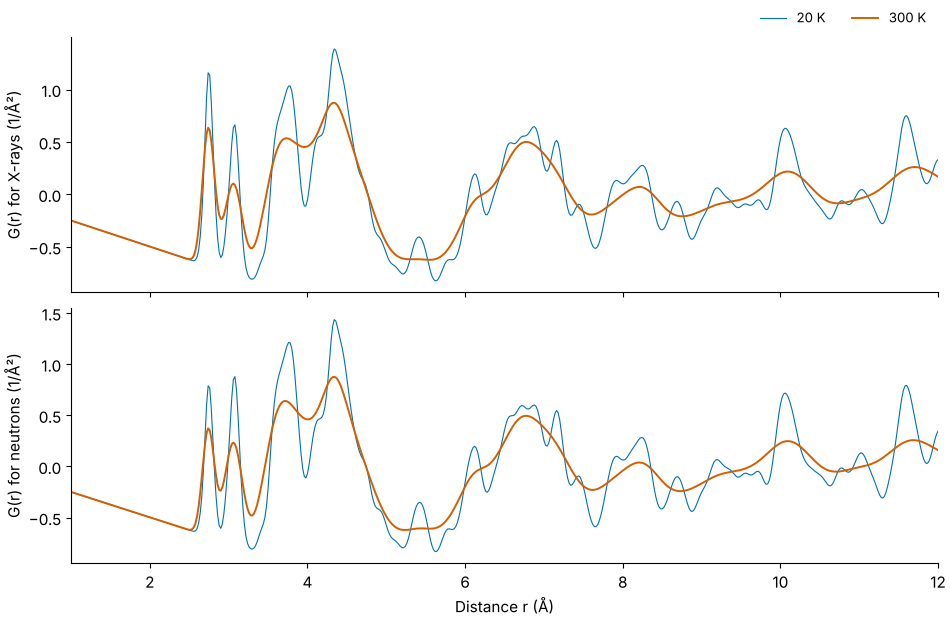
The reduced pair distribution function of F1 at 20 and 300 K, weighted for X-rays and for neutrons. The peaks' widths come from harmonic vibration alone, with no instrument's blur.

#### Kinetic energies and isotopes

An atom's kinetic energy K is half of its share of every mode's energy, and its mean force constant is its mass times its mean square angular frequency. K exceeds the classical 3kT/2 by an amount that, when hot, goes as the force constant over the mass, so among one element's sites the stiffest draws the heavy isotopes most. Modes too soft to count elsewhere are given their classical energy here. For a nominal isotope one unit heavier than the element's mean mass m, whether or not it has one, ln β = (K/kT − 3/2)/(m + 1), to first order in the mass. For the first site below at 300 K that is (40.158/25.852 − 1.5)/(114.82 + 1) = 0.46×10⁻³. Between two phases at equilibrium the difference of their 1000 ln β is the vibrational part of the fractionation, per thousand. In the heaviest elements the nucleus's size matters more.

| Element | Atoms | Nearest neighbour (Å) | K at 20 K (meV) | K at 300 K | K at 600 K | Force constant (N/m) | 1000 ln β at 300 K | At 600 K |
| --- | --- | --- | --- | --- | --- | --- | --- | --- |
| In | 1 | 2.730 | 11.296 | 40.158 | 78.252 | 127 | 0.46 | 0.12 |
| In | 1 | 2.663 | 11.470 | 40.241 | 78.295 | 135 | 0.49 | 0.12 |
| In | 1 | 2.713 | 11.428 | 40.211 | 78.279 | 132 | 0.48 | 0.12 |
| In | 1 | 2.739 | 11.367 | 40.172 | 78.259 | 128 | 0.47 | 0.12 |
| I | 1 | 2.746 | 6.255 | 39.248 | 77.793 | 48 | 0.14 | 0.04 |
| I | 1 | 3.080 | 6.025 | 39.117 | 77.726 | 34 | 0.10 | 0.03 |
| I | 1 | 3.015 | 5.980 | 39.131 | 77.733 | 36 | 0.11 | 0.03 |
| I | 1 | 3.097 | 6.412 | 39.150 | 77.742 | 38 | 0.11 | 0.03 |
| I | 1 | 3.099 | 5.698 | 39.076 | 77.705 | 30 | 0.09 | 0.02 |
| I | 1 | 2.752 | 6.058 | 39.212 | 77.774 | 44 | 0.13 | 0.03 |
| I | 1 | 2.750 | 6.452 | 39.268 | 77.802 | 50 | 0.15 | 0.04 |
| I | 1 | 2.744 | 6.432 | 39.266 | 77.802 | 50 | 0.15 | 0.04 |
| I | 1 | 2.663 | 6.897 | 39.377 | 77.858 | 61 | 0.18 | 0.05 |
| I | 1 | 3.069 | 5.649 | 39.070 | 77.702 | 29 | 0.09 | 0.02 |
| I | 1 | 2.810 | 6.644 | 39.252 | 77.794 | 48 | 0.14 | 0.04 |
| I | 1 | 2.788 | 6.481 | 39.240 | 77.788 | 47 | 0.14 | 0.04 |
| I | 1 | 2.787 | 6.718 | 39.273 | 77.805 | 50 | 0.15 | 0.04 |
| I | 1 | 2.751 | 6.590 | 39.289 | 77.813 | 52 | 0.15 | 0.04 |
| I | 1 | 2.972 | 6.158 | 39.153 | 77.744 | 38 | 0.11 | 0.03 |
| I | 1 | 3.084 | 6.092 | 39.130 | 77.732 | 36 | 0.11 | 0.03 |
| I | 1 | 3.051 | 6.049 | 39.119 | 77.727 | 34 | 0.10 | 0.03 |
| I | 1 | 3.069 | 5.805 | 39.092 | 77.713 | 32 | 0.09 | 0.02 |
| I | 1 | 2.713 | 6.378 | 39.296 | 77.817 | 53 | 0.16 | 0.04 |
| I | 1 | 2.745 | 6.415 | 39.256 | 77.796 | 48 | 0.14 | 0.04 |
| I | 1 | 2.715 | 6.551 | 39.311 | 77.824 | 54 | 0.16 | 0.04 |
| I | 1 | 2.739 | 6.204 | 39.229 | 77.783 | 46 | 0.14 | 0.03 |
| I | 1 | 3.041 | 6.148 | 39.133 | 77.734 | 36 | 0.11 | 0.03 |
| I | 1 | 2.784 | 7.018 | 39.299 | 77.818 | 53 | 0.16 | 0.04 |
| I | 1 | 2.730 | 6.547 | 39.299 | 77.819 | 53 | 0.16 | 0.04 |
| I | 1 | 2.821 | 6.261 | 39.198 | 77.767 | 42 | 0.13 | 0.03 |
| Ho | 1 | 3.015 | 8.871 | 39.544 | 77.941 | 101 | 0.18 | 0.04 |
| Ho | 1 | 2.972 | 8.518 | 39.501 | 77.919 | 95 | 0.17 | 0.04 |
| Ra | 1 | 3.423 | 5.033 | 39.000 | 77.667 | 40 | 0.04 | 0.01 |
| Ra | 1 | 3.553 | 4.876 | 38.977 | 77.656 | 36 | 0.03 | 0.01 |
| Ra | 1 | 3.543 | 4.931 | 38.985 | 77.660 | 37 | 0.04 | 0.01 |
| Ra | 1 | 3.553 | 4.813 | 38.972 | 77.653 | 35 | 0.03 | 0.01 |

### Limits

As a test, six supercells were drawn from the harmonic phonons' own distribution of displacements, with zero-point motion. This is the rms force that the harmonic constants miss in them, as a share of the whole, at the first of 100, 300 and 600 K where it passes 40%. A large share need not shift an element's mean frequency much.

| T (K) | All atoms of F1 | In | I | Ho | Ra |
| --- | --- | --- | --- | --- | --- |
| 300 | 38% | 34% | 39% | 34% | 45% |
| 600 | 57% | 49% | 58% | 42% | 69% |

The motion is harmonic, so the peaks are symmetric. These values have no error bar of their own. For these phonons DFT's structure of F1 was relaxed afresh in PET-MAD, which changed it by 7.2% in volume and up to 0.71 Å in an atom's place. The phonons are those of the result, which can differ from the search's structure too. In F1 57% of the rms force at 600 K isn't harmonic, so its values at that temperature and above are rough. For Ra in F1 45% of the rms force isn't harmonic at 300 K, so that element's motion is rough from there. No separate long-range electric term is added to the phonons, so the splitting of longitudinal from transverse optical modes is missing at Γ and rough near it. Neutrons are strongly absorbed by natural In, and that absorption is left out.

Relaxed in PET-MAD, F1 has the same structure as S18, with no atom over 0.01 Å from its counterpart. So these values are that one structure's, and can't tell those polymorphs apart.

## Optical properties of Ra2HoIn2I13 in polymorph F1

Values are for ordering F1-1 (P1) alone. It stands for 100% of this polymorph's weight at 300 K, which includes any orderings that have no DFT of their own.

#### Set-up

The cell has 36 atoms, and these vectors in Å, which fix the axes x, y and z and all fractional coordinates: a₁ = (11.4083, 0.3934, -0.0146); a₂ = (-2.7439, 11.0040, -0.2277); a₃ = (-3.6751, -3.7353, 13.4864). The 4f electrons of Ho are kept in the core, so their levels, moments and transitions are left out. The ground state is that of r²SCAN+rVV10 in VASP, at 600 eV on a 2×2×2 mesh, with 292 valence electrons.

```
       N       E                     dE             d eps       ncg     rms          rms(c)
DAV:   1    -0.108959610381E+04   -0.10896E+04   -0.10189E+01  5272   0.135E+01    0.602E+00
DAV:   2    -0.108955245525E+04    0.43649E-01   -0.84050E-01  5760   0.911E+00    0.442E+00
DAV:   3    -0.108953807182E+04    0.14383E-01   -0.24662E-01  5760   0.313E+00    0.236E+00
DAV:   4    -0.108954218854E+04   -0.41167E-02   -0.66755E-02  5760   0.216E+00    0.101E+00
DAV:   5    -0.108954332324E+04   -0.11347E-02   -0.14293E-02  5760   0.965E-01    0.735E-01
DAV:   6    -0.108954304646E+04    0.27677E-03   -0.40326E-03  5760   0.546E-01    0.382E-01
DAV:   7    -0.108954301053E+04    0.35931E-04   -0.34275E-03  5760   0.357E-01    0.315E-01
DAV:   8    -0.108954305108E+04   -0.40548E-04   -0.10389E-03  5736   0.259E-01    0.103E-01
DAV:   9    -0.108954308209E+04   -0.31011E-04   -0.28552E-04  3528   0.115E-01    0.114E-01
DAV:  10    -0.108954309250E+04   -0.10409E-04   -0.12470E-04  2784   0.816E-02    0.107E-01
DAV:  11    -0.108954309248E+04    0.17058E-07   -0.12840E-04  3256   0.913E-02    0.655E-02
DAV:  12    -0.108954311281E+04   -0.20324E-04   -0.21090E-04  4320   0.811E-02    0.751E-02
DAV:  13    -0.108954311156E+04    0.12448E-05   -0.22764E-05  2496   0.639E-02
   1 F= -.10895431E+04 E0= -.10895431E+04  d E =-.827391E-27
```

Its density was then held while many empty bands were found on other meshes. ε₂ is the sum of the squared dipoles of all the vertical transitions at each energy, integrated by tetrahedra, and ε₁ follows from it by the Kramers–Kronig relation. This treats electrons and holes as independent, so it has no excitons, no local fields and no transitions that need a phonon. These are the optical run's main settings.

```
ENCUT = 600
NBANDS = 607
ISMEAR = -5
SIGMA = 0.03
METAGGA = R2SCAN
LUSE_VDW = True
BPARAM = 11.95
CPARAM = 0.0093
ICHARG = 11
LOPTICS = True
OMEGAMAX = 120
NEDOS = 12001
CSHIFT = 1e-06
```

#### Convergence

On the 2×2×2 mesh VASP's real part begins with the static tensor:

```
  frequency dependent      REAL DIELECTRIC FUNCTION (independent particle, no local field effects) density-density
     E(ev)        X           Y           Z          XY          YZ          ZX
    0.000000    4.162856    4.222252    4.289438    0.066225   -0.012647   -0.010995
```

On the 3×3×2 mesh VASP's real part begins with the static tensor:

```
  frequency dependent      REAL DIELECTRIC FUNCTION (independent particle, no local field effects) density-density
     E(ev)        X           Y           Z          XY          YZ          ZX
    0.000000    4.169417    4.235220    4.304143    0.065628   -0.014019   -0.011941
```

| Mesh | Distinct points | Bands | Complete to (eV) | Least direct gap (eV) | ε₁(0) along x | Along y | Along z | Mean |
| --- | --- | --- | --- | --- | --- | --- | --- | --- |
| 2×2×2 | 8 | 608 | 23.15 | 2.556 | 4.163 | 4.222 | 4.289 | 4.225 |
| 3×3×2 | 10 | 608 | 23.14 | 2.556 | 4.169 | 4.235 | 4.304 | 4.236 |

A run is complete up to its top band's lowest level, measured from the valence top. VASP rounds the number of bands up to suit its processors, so two meshes can have unlike numbers. The finer mesh is the one used from here on. As a check, the static limit was also summed directly from the dipoles at the mesh's points, as ε = 1 + (8π e²/V) Σ w r²/ΔE, where r² is the squared dipole as a mean over x, y and z, with e² = 14.400 eV Å, V = 1697.48 Å³ and w each point's weight with its spins. That gives 4.217, against 4.236 from VASP. Up to 21 eV, where both runs are complete, this sum is 4.187 on the coarser mesh and 4.180 on the finer. The table shows how this sum and the oscillator strengths build up with the transitions' energy.

| Up to (eV) | ε₁(0) so far | Electrons' worth of strength |
| --- | --- | --- |
| 3 | 1.067 | 0.66 |
| 4 | 1.343 | 4.90 |
| 5 | 1.698 | 13.71 |
| 6 | 2.196 | 32.44 |
| 7 | 2.792 | 63.34 |
| 8 | 3.198 | 91.23 |
| 9 | 3.484 | 116.52 |
| 10 | 3.693 | 139.60 |
| 12 | 3.908 | 170.87 |
| 14 | 4.013 | 192.45 |
| 16 | 4.081 | 211.33 |
| 18 | 4.148 | 234.70 |
| 20 | 4.172 | 245.39 |
| 22 | 4.186 | 252.85 |
| 24 | 4.194 | 257.84 |
| 26 | 4.197 | 260.56 |
| 28 | 4.201 | 263.97 |
| 30 | 4.208 | 271.55 |
| all | 4.217 | 283.61 |

A complete set of bands would give about the cell's 292 electrons, so 8 are missing, all in transitions above 23.14 eV. One electron's strength at the energy ΔE adds (4π e² ħ²/mV)/ΔE² = 0.81 eV²/ΔE² to the static permittivity. So the permittivity here is too low, by at most 8 × 0.81/23.14² = 0.01, and by less as far as those transitions lie higher.

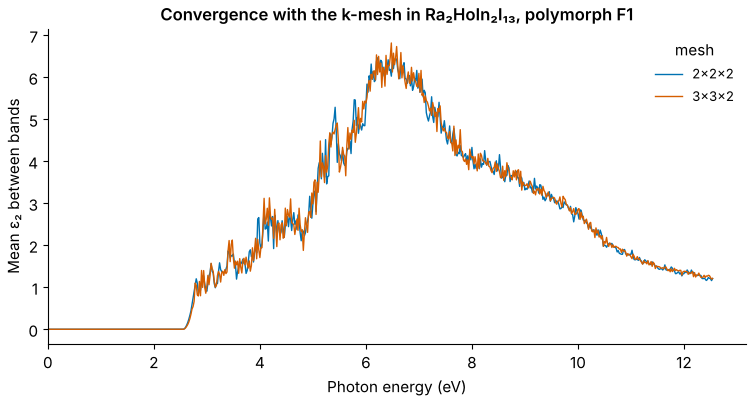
The mean ε₂ of transitions between bands on each k-mesh, as calculated, with no shift and no further smoothing.

#### The gap

The band edges were sought on the finer mesh and in a further run at the held density, at Γ and at the band edges' own points. These are VASP's levels in eV round the gap, where the edges and the least direct gap lie.

```
 k-point     1 :       0.0000    0.0000    0.0000
  band No.  band energies     occupation
    145       0.8819      2.00000
    146       0.9384      2.00000
    147       3.4944      0.00000
    148       3.6341      0.00000
```

So r²SCAN+rVV10 has the valence top at Γ and the conduction bottom at Γ, and its gap is 3.4944 − 0.9384 = 2.556 eV. The least direct gap is 2.556 eV, at Γ.

A semilocal functional tends to make gaps too narrow, so the levels were calculated again in the hybrid HSE06. A gap needs fewer k-points than a spectrum does. It was run at 500 eV on a 2×2×2 mesh, with the band edges' own points added at no weight where the mesh lacks them. r²SCAN was run first with the same settings and no rVV10, to give the starting orbitals and a gap to compare with.

```
 k-point     1 :       0.0000    0.0000    0.0000
  band No.  band energies     occupation
    145       0.8873      2.00000
    146       0.9443      2.00000
    147       3.5133      0.00000
    148       3.6531      0.00000
```

Its gap is 3.5133 − 0.9443 = 2.569 eV, and its least direct gap among these few points 2.569 eV. The hybrid then took these settings and cycles.

```
ENCUT = 500
NBANDS = 176
GGA = PE
LHFCALC = True
HFSCREEN = 0.20787
PRECFOCK = Fast
```

```
       N       E                     dE             d eps       ncg     rms          rms(c)
DAV:   1    -0.125041361021E+03   -0.12504E+03   -0.52437E+00  5232   0.149E+01    0.290E+00
DAV:   2    -0.125096840883E+03   -0.55480E-01   -0.43318E-01  5616   0.229E+00    0.209E+00
DAV:   3    -0.125096042252E+03    0.79863E-03   -0.44096E-02  5632   0.138E+00    0.159E+00
DAV:   4    -0.125093771138E+03    0.22711E-02   -0.83017E-03  3600   0.588E-01    0.121E+00
DAV:   5    -0.125092450399E+03    0.13207E-02   -0.38810E-03  3520   0.502E-01    0.900E-01
DAV:   6    -0.125091719515E+03    0.73088E-03   -0.83292E-04  2176   0.415E-01    0.681E-01
DAV:   7    -0.125091355074E+03    0.36444E-03   -0.12541E-03  2240   0.390E-01    0.515E-01
DAV:   8    -0.125091168552E+03    0.18652E-03   -0.84689E-04  2176   0.440E-01
   1 F= -.12509117E+03 E0= -.12509117E+03  d E =-.208245E-31
```

These are its levels at every point that was run.

```
 k-point     1 :       0.0000    0.0000    0.0000
  band No.  band energies     occupation
    145       0.5227      2.00000
    146       0.5721      2.00000
    147       3.6922      0.00000
    148       3.8511      0.00000
 k-point     2 :       0.5000    0.0000    0.0000
  band No.  band energies     occupation
    145       0.4705      2.00000
    146       0.5095      2.00000
    147       3.7914      0.00000
    148       3.8985      0.00000
 k-point     3 :       0.0000    0.5000    0.0000
  band No.  band energies     occupation
    145       0.4380      2.00000
    146       0.5411      2.00000
    147       3.8567      0.00000
    148       3.9514      0.00000
 k-point     4 :       0.5000    0.5000    0.0000
  band No.  band energies     occupation
    145       0.4708      2.00000
    146       0.4938      2.00000
    147       3.8790      0.00000
    148       3.9415      0.00000
 k-point     5 :       0.0000    0.0000    0.5000
  band No.  band energies     occupation
    145       0.4677      2.00000
    146       0.5624      2.00000
    147       3.7469      0.00000
    148       3.8708      0.00000
 k-point     6 :       0.5000    0.0000    0.5000
  band No.  band energies     occupation
    145       0.4865      2.00000
    146       0.5342      2.00000
    147       3.8006      0.00000
    148       3.9037      0.00000
 k-point     7 :       0.0000    0.5000    0.5000
  band No.  band energies     occupation
    145       0.4743      2.00000
    146       0.5272      2.00000
    147       3.8919      0.00000
    148       3.9416      0.00000
 k-point     8 :       0.5000    0.5000    0.5000
  band No.  band energies     occupation
    145       0.4704      2.00000
    146       0.5098      2.00000
    147       3.8894      0.00000
    148       3.9364      0.00000
```

The valence top lies at Γ and the conduction bottom at Γ, so the gap is 3.6922 − 0.5721 = 3.120 eV. Among these points the least direct gap is 3.120 eV, at Γ. At the same settings the hybrid thus changes the gap by +0.551 eV. Those settings, with no rVV10, a lower cutoff and fewer points, take the gap from r²SCAN+rVV10's 2.556 to 2.569 eV, which no error bar here covers. Against the gap of the spectrum's own bands, HSE06's lies 3.1201 − 2.5560 = 0.5641 eV higher. Moving all their empty levels up by that puts their least direct gap at 2.556 + 0.564 = 3.12 eV.

For an error bar both were run again on a 1×1×1 mesh. First r²SCAN, then HSE06:

```
 k-point     1 :       0.0000    0.0000    0.0000
  band No.  band energies     occupation
    145       0.8890      2.00000
    146       0.9478      2.00000
    147       3.5121      0.00000
    148       3.6565      0.00000
```

```
 k-point     1 :       0.0000    0.0000    0.0000
  band No.  band energies     occupation
    145       0.5192      2.00000
    146       0.5676      2.00000
    147       3.7010      0.00000
    148       3.8609      0.00000
```

Here the gaps are 3.5121 − 0.9478 = 2.564 eV and 3.7010 − 0.5676 = 3.133 eV, so the hybrid's change is +0.569 eV. HSE06's gaps on the two meshes differ by |3.1201 − 3.1334| = 0.0133 eV.

Heavy atoms' orbitals make up part of the band edges, so r²SCAN was also run with spinors and spin–orbit coupling, self-consistently on a 1×1×1 mesh with the band edges' own points added. Without the coupling it gave edges that are already printed above. These are the edges with it, where each level holds one electron.

```
 k-point     1 :       0.0000    0.0000    0.0000
  band No.  band energies     occupation
    289       1.0824      1.00000
    290       1.0824      1.00000
    291       1.2066      1.00000
    292       1.2066      1.00000
    293       3.5341      0.00000
    294       3.5341      0.00000
    295       3.6779      0.00000
    296       3.6779      0.00000
```

The gap goes from 3.5121 − 0.9478 = 2.564 eV to 3.5341 − 1.2066 = 2.328 eV, a change of -0.237 eV. Added to HSE06's gap, that gives 2.88 eV. The spectrum below leaves the coupling out.

#### Which transitions are allowed

A transition's oscillator strength along an axis is f = ΔE |r|² / (ħ²/2m), with r the dipole between its two states, read from VASP's file WAVEDER. It is added up over degenerate levels, for one spin. ħ²/2m is 3.810 eV Å². Here and below, physical constants are CODATA's. V1 is the highest filled band and C1 the lowest empty one. Here a transition counts as allowed if f reaches 0.05 along some axis, as forbidden if it stays under 0.001, and as weak in between. These are the lowest at the points of the further run, among those from at most the 11 highest filled bands to at most the 7 lowest empty ones, with r²SCAN+rVV10's own energies.

At Γ:

| ΔE (eV) | From | To | r² along x, y, z (Å²) | f along x | f along y | f along z | Kind |
| --- | --- | --- | --- | --- | --- | --- | --- |
| 2.556 | V1 (I p 95%) | C1 (In s 47% and I p 39%) | 0.5068, 0.0542, 0.0101 | 0.3400 | 0.0363 | 0.0067 | allowed |
| 2.613 | V2 (I p 95%) | C1 (In s 47% and I p 39%) | 0.1214, 0.5812, 0.2126 | 0.0832 | 0.3986 | 0.1458 | allowed |
| 2.670 | V3 (I p 97%) | C1 (In s 47% and I p 39%) | 0.0120, 0.0138, 0.0048 | 0.0084 | 0.0097 | 0.0034 | weak |
| 2.696 | V1 (I p 95%) | C2 (In s 47% and I p 39%) | 0.2876, 0.0854, 0.0330 | 0.2034 | 0.0604 | 0.0234 | allowed |
| 2.729 | V4 (I p 94%) | C1 (In s 47% and I p 39%) | 0.0205, 0.0762, 0.2293 | 0.0147 | 0.0546 | 0.1643 | allowed |
| 2.738 | V5 (I p 96%) | C1 (In s 47% and I p 39%) | 0.0943, 0.0901, 0.0270 | 0.0678 | 0.0647 | 0.0194 | allowed |
| 2.752 | V2 (I p 95%) | C2 (In s 47% and I p 39%) | 0.0108, 0.1872, 0.1174 | 0.0078 | 0.1352 | 0.0848 | allowed |
| 2.810 | V3 (I p 97%) | C2 (In s 47% and I p 39%) | 0.0015, 0.0436, 0.0359 | 0.0011 | 0.0322 | 0.0265 | weak |
| 2.817 | V6 (I p 94%) | C1 (In s 47% and I p 39%) | 0.0027, 0.0010, 0.0073 | 0.0020 | 0.0008 | 0.0054 | weak |
| 2.867 | V7 (I p 94%) | C1 (In s 47% and I p 39%) | 0.0004, 0.0951, 0.1940 | 0.0003 | 0.0716 | 0.1459 | allowed |
| 2.869 | V4 (I p 94%) | C2 (In s 47% and I p 39%) | 0.0513, 0.0074, 0.0221 | 0.0386 | 0.0056 | 0.0166 | weak |
| 2.877 | V5 (I p 96%) | C2 (In s 47% and I p 39%) | 0.0088, 0.0001, 0.0115 | 0.0067 | 0.0001 | 0.0087 | weak |

The lowest transition, at Γ, goes from I p 95% to In s 47% and I p 39%. It is allowed, with f = 0.340 along x.

#### The spectrum

These are rows of VASP's imaginary part, every 0.1 eV and then every 0.5, on the 3×3×2 mesh, from just under the gap, before any shift.

```
  frequency dependent IMAGINARY DIELECTRIC FUNCTION (independent particle, no local field effects) density-density
     E(ev)      X         Y         Z        XY        YZ        ZX
    2.300000    0.000000    0.000000    0.000000    0.000000    0.000000    0.000000
    2.400000    0.000000    0.000000    0.000000    0.000000    0.000000    0.000000
    2.500000    0.000000    0.000000    0.000000    0.000000    0.000000    0.000000
    2.600000    0.085660    0.012796    0.007587   -0.022931   -0.007070    0.005759
    2.700000    0.376623    0.425859    0.235003    0.100987   -0.271273   -0.107695
    2.800000    1.058773    1.002334    0.872336   -0.360339   -0.606702    0.315312
    2.900000    1.266622    1.989152    2.162092   -0.547099   -1.732939    0.356118
    3.000000    1.233952    0.840584    0.931360   -0.031140   -0.228630    0.038695
    3.100000    1.445300    1.321999    1.438286    0.424432   -0.269695   -0.120727
    3.200000    1.277831    1.412009    0.987698   -0.282469    0.179730   -0.058590
    3.300000    0.936994    1.242302    2.154185    0.147467    0.222739   -0.142020
    3.400000    1.559443    2.360440    1.886547   -0.054374    0.298894    0.198854
    3.500000    1.358393    1.768404    2.348664    0.207347    0.334602    0.042677
    3.600000    1.034395    1.532077    1.201315   -0.043272    0.316862   -0.291135
    3.700000    1.244442    2.094782    1.439460    0.206177    0.564104   -0.082786
    3.800000    1.294897    2.318548    1.578863   -0.022067    0.724966    0.146571
    3.900000    1.595874    2.108132    1.857652   -0.307081    0.033987   -0.103360
    4.000000    1.329549    1.677596    1.726313    0.156383    0.097174   -0.051074
    4.100000    1.894669    1.701476    3.252986    0.364588    0.133626    0.052155
    4.200000    2.255700    2.714265    2.448583    1.079571   -0.646966   -0.061473
    4.300000    1.947560    2.329242    2.686420    0.800619   -0.156378   -0.387867
    4.400000    2.331464    2.295333    2.670068    0.601213   -0.389467   -0.566214
    4.500000    2.277644    2.142904    2.356493    0.373193    0.118174   -0.299303
    4.600000    1.949217    2.442391    1.973593    0.497193    0.128622   -0.085451
    4.700000    2.248924    2.547828    3.278418    0.103972   -0.023354   -0.364830
    4.800000    2.303014    2.453856    2.778825    0.015209   -0.008961   -0.190285
    4.900000    1.931182    2.163825    3.038528    0.114689   -0.068653   -0.112476
    5.000000    2.273485    2.860805    3.213820    0.530030    0.293736    0.149836
    5.100000    2.787148    2.773757    3.643835   -0.055651    0.096494    0.178158
    5.200000    3.387454    3.952889    4.308143    0.345934    0.275142    0.190802
    5.300000    4.058934    3.651748    4.524935    0.247282   -0.019972    0.696528
    5.400000    4.357636    4.269788    5.079491    0.454268    0.063810    0.523812
    5.500000    3.345642    3.548382    3.926474   -0.183748   -0.113155    0.297242
    5.600000    4.155946    4.368240    3.931002   -0.440746    0.311919    0.099266
    5.700000    4.987803    4.898137    4.190748   -0.164748    0.041178    0.342479
    5.800000    4.538495    3.894298    3.930236   -0.092507    0.172137    0.084537
    5.900000    5.120349    5.468674    5.561748   -0.491694   -0.203337    0.127303
    6.000000    5.592686    5.553295    5.088933    0.160818   -0.143421    0.120094
    6.100000    6.211960    6.186699    6.175442   -0.113302   -0.737418    0.138090
    6.200000    6.406196    6.307683    7.560017    0.181515   -0.472627    0.303145
    6.300000    5.407572    5.378717    5.959577   -0.013811   -0.009096    0.095953
    6.400000    5.476909    6.355350    5.874770    0.547311    0.539811    0.059250
    6.500000    5.757701    5.582789    5.440000    0.257482   -0.041213   -0.168573
    6.600000    6.230258    5.913585    6.029611    0.065245   -0.211146    0.147273
    6.700000    6.117564    6.598681    5.989429   -0.134560   -0.550850   -0.242357
    6.800000    6.396865    6.545493    5.795713    0.205111   -0.272879   -0.218022
    6.900000    6.485933    6.263196    5.508464   -0.298647   -0.033566    0.251378
    7.000000    6.199401    6.516218    5.966497   -0.310695    0.225831   -0.363280
    7.100000    5.336907    5.236779    5.407017   -0.023366   -0.382597   -0.152914
    7.200000    5.168222    4.907317    5.264114    0.188706   -0.193100    0.063787
    7.300000    4.656296    5.079505    5.020909    0.229838   -0.432947   -0.177562
    7.400000    5.359157    5.419510    5.558353    0.027706   -0.076883    0.126353
    7.500000    4.508695    4.531314    4.839610    0.333435   -0.202664   -0.276875
    7.600000    4.370359    4.424623    4.474113    0.106332   -0.079507    0.211917
    7.700000    4.452620    4.637358    5.086819    0.090640   -0.388837    0.124657
    7.800000    4.165635    4.122699    4.113270    0.008365   -0.100403    0.040525
    7.900000    3.715001    3.921977    3.978998    0.048380    0.048924   -0.043656
    8.000000    4.017446    3.995390    4.112728    0.115820   -0.232390   -0.111265
    8.100000    3.630208    3.860110    3.609313    0.244105    0.106636    0.048706
    8.200000    3.893748    3.832324    3.940583    0.266775    0.231306   -0.059419
    8.300000    3.953296    4.064986    4.077536   -0.036115    0.238870   -0.139981
    8.400000    3.923334    3.751692    4.043209    0.054714   -0.198640   -0.098995
    8.500000    3.857627    3.826497    3.685566    0.333357    0.197496    0.367834
    8.600000    3.291385    3.343792    3.391665    0.015483   -0.067696    0.042089
    8.700000    3.714357    3.939847    3.824373   -0.033004   -0.083313   -0.060551
    8.800000    3.374664    3.494234    3.503475   -0.048679   -0.078726   -0.053657
    8.900000    3.472680    3.391613    3.049075   -0.236607    0.013889   -0.215486
    9.000000    3.295898    3.538812    3.431094   -0.124387    0.223516   -0.083020
    9.100000    3.607687    3.472282    3.376232   -0.165347   -0.010212    0.008405
    9.200000    3.254044    3.347397    3.280037    0.117101    0.081159    0.169200
    9.300000    3.639813    3.462195    3.239507   -0.128519    0.040123    0.030644
    9.400000    2.975341    3.162824    2.974895   -0.268489    0.081303    0.151397
    9.500000    2.731898    2.983913    3.214133   -0.072908   -0.035121    0.028522
    9.600000    3.026382    2.699929    2.833023   -0.135263   -0.083911   -0.026669
    9.700000    3.022478    2.709427    2.644921   -0.036926    0.154445    0.049413
    9.800000    2.988963    2.941221    2.964783   -0.085910   -0.098083    0.083437
    9.900000    3.019000    2.724774    2.767988   -0.132561   -0.078488    0.020384
   10.000000    2.985977    2.752618    2.759158   -0.203560   -0.028825    0.112335
   10.100000    2.929160    2.511716    2.673190    0.005775   -0.046312    0.110523
   10.200000    2.517052    2.346596    2.302120   -0.094322    0.056864    0.129463
   10.300000    2.532497    2.438676    2.326782   -0.038844   -0.109279    0.192606
   10.400000    2.273896    2.141600    2.098776   -0.013808    0.041062   -0.003689
   10.500000    2.207947    2.081426    2.063293   -0.045989    0.005184    0.099972
   10.600000    2.168582    2.015526    2.122101    0.044017    0.070101   -0.095072
   10.700000    2.123959    1.942977    1.873721   -0.086327    0.116632   -0.017315
   10.800000    2.077384    1.963779    1.874219   -0.088966    0.044014   -0.076216
   10.900000    1.860042    1.857402    1.876102   -0.075005    0.002288   -0.022142
   11.000000    1.892030    1.738798    1.589495    0.051818    0.039703    0.029672
   11.100000    1.698553    1.540597    1.747743    0.004587   -0.015083    0.145510
   11.200000    1.632912    1.555231    1.640631   -0.028200    0.011239   -0.003605
   11.300000    1.519376    1.430242    1.535749   -0.042684   -0.012984    0.100062
   11.400000    1.440348    1.449094    1.502512   -0.040852    0.064121    0.085450
   11.500000    1.563368    1.461315    1.419696    0.015457    0.046784    0.079460
   11.600000    1.492057    1.466202    1.394207   -0.081676    0.061069    0.001651
   11.700000    1.439002    1.397969    1.361903   -0.060908    0.037236    0.002476
   11.800000    1.423388    1.343440    1.349389   -0.053740    0.078603    0.028391
   11.900000    1.382301    1.347965    1.322193   -0.061451    0.052853   -0.004687
   12.000000    1.368822    1.433310    1.301001   -0.037968    0.072759   -0.015799
   12.100000    1.341223    1.421136    1.318297    0.071787    0.101844    0.121504
   12.200000    1.434621    1.350228    1.459577   -0.077312    0.099345    0.018060
   12.300000    1.266541    1.338963    1.188493   -0.004252    0.024264   -0.075633
   12.400000    1.221559    1.233963    1.182358   -0.047651    0.032387   -0.004974
   12.500000    1.208666    1.260631    1.286868   -0.031367   -0.032608    0.013941
   13.000000    1.042623    1.116864    1.039212    0.013533    0.049903   -0.020338
   13.500000    0.836994    0.897644    0.849359   -0.010228   -0.020809   -0.022952
   14.000000    0.733984    0.732882    0.757305   -0.017176    0.026847   -0.010649
   14.500000    0.690364    0.712141    0.714434    0.033268   -0.044828   -0.016710
   15.000000    0.591810    0.597161    0.598956    0.007647    0.028437    0.011454
   15.500000    0.784643    0.936636    0.950473   -0.094849    0.201575   -0.033473
   16.000000    1.301183    1.242653    0.973870    0.105888    0.038133    0.017534
   16.500000    1.097885    1.271689    1.101354   -0.013675   -0.026086    0.084856
   17.000000    1.032069    0.932918    1.032573    0.042036   -0.084772   -0.025039
   17.500000    0.568853    0.594780    0.627676   -0.004530    0.022124    0.009176
   18.000000    0.453149    0.513419    0.470340    0.004072   -0.013481    0.021732
   18.500000    0.363656    0.341621    0.421625    0.014749    0.009987    0.022766
   19.000000    0.357455    0.353349    0.342247   -0.007106    0.009538    0.005147
   19.500000    0.334069    0.322103    0.324131   -0.014196    0.022265   -0.014442
   20.000000    0.326904    0.289763    0.316136    0.005098   -0.011302    0.006750
   20.500000    0.282130    0.270147    0.280112   -0.009518   -0.006023    0.017367
   21.000000    0.231279    0.230194    0.228068   -0.008593    0.001584    0.002091
   21.500000    0.189289    0.184801    0.174130   -0.004271    0.008617   -0.007468
   22.000000    0.185187    0.171581    0.173597   -0.003354   -0.003499    0.000083
   22.500000    0.186059    0.173434    0.167613    0.006812    0.001387   -0.010859
   23.000000    0.137577    0.144637    0.145922    0.009717    0.003745   -0.000673
```

Every transition under 30 eV was moved up by the 0.564 eV that brings the gap to HSE06's, with its dipole kept, and ε₁ was found again. That takes the mean static permittivity from 4.24 to 3.97, with principal values from 3.88 to 4.04.

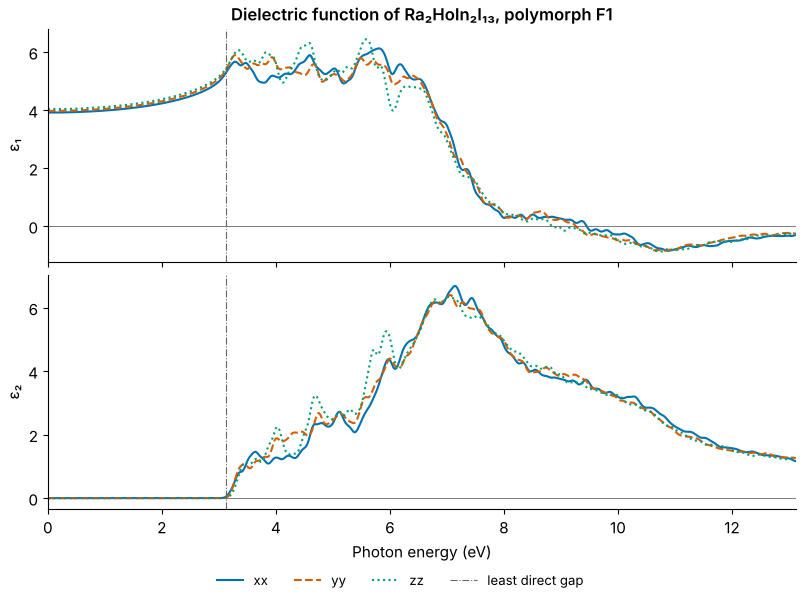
The real (top) and imaginary (bottom) diagonal parts of the dielectric tensor from independent transitions in r²SCAN+rVV10, moved up by 0.56 eV to HSE06's gap, smoothed by 0.05 eV.

The table gives the tensor that results, in the axes above, each value as a mean over 0.02 eV. The complex index is n + ik = √ε, the absorption coefficient is α = 4πk/λ, and the reflectance face on is |(√ε − 1)/(√ε + 1)|². In the table n, k and α are those of the mean of the tensor's diagonal, and R is the mean over its three principal polarisations.

| Energy (eV) | ε₁ xx | ε₁ yy | ε₁ zz | ε₁ xy | ε₁ xz | ε₁ yz | ε₂ xx | ε₂ yy | ε₂ zz | ε₂ xy | ε₂ xz | ε₂ yz | n | k | α (1/µm) | R (%) |
| --- | --- | --- | --- | --- | --- | --- | --- | --- | --- | --- | --- | --- | --- | --- | --- | --- |
| 0.0 | 3.91 | 3.97 | 4.03 | 0.06 | -0.01 | -0.01 | 0.00 | 0.00 | 0.00 | 0.00 | 0.00 | 0.00 | 1.993 | 0.000 | 0.00 | 11.0 |
| 0.5 | 3.93 | 3.99 | 4.05 | 0.06 | -0.01 | -0.01 | 0.00 | 0.00 | 0.00 | 0.00 | 0.00 | 0.00 | 1.997 | 0.000 | 0.00 | 11.1 |
| 1.0 | 3.98 | 4.04 | 4.11 | 0.06 | -0.01 | -0.01 | 0.00 | 0.00 | 0.00 | 0.00 | 0.00 | 0.00 | 2.011 | 0.000 | 0.00 | 11.3 |
| 1.5 | 4.08 | 4.14 | 4.21 | 0.06 | -0.01 | -0.02 | 0.00 | 0.00 | 0.00 | 0.00 | 0.00 | 0.00 | 2.035 | 0.000 | 0.00 | 11.6 |
| 2.0 | 4.23 | 4.30 | 4.37 | 0.07 | -0.01 | -0.02 | 0.00 | 0.00 | 0.00 | 0.00 | 0.00 | 0.00 | 2.074 | 0.000 | 0.00 | 12.2 |
| 2.2 | 4.31 | 4.39 | 4.46 | 0.07 | -0.01 | -0.02 | 0.00 | 0.00 | 0.00 | 0.00 | 0.00 | 0.00 | 2.095 | 0.000 | 0.00 | 12.5 |
| 2.3 | 4.36 | 4.44 | 4.52 | 0.07 | -0.01 | -0.03 | 0.00 | 0.00 | 0.00 | 0.00 | 0.00 | 0.00 | 2.107 | 0.000 | 0.00 | 12.7 |
| 2.4 | 4.42 | 4.50 | 4.57 | 0.07 | -0.01 | -0.03 | 0.00 | 0.00 | 0.00 | 0.00 | 0.00 | 0.00 | 2.120 | 0.000 | 0.00 | 12.9 |
| 2.5 | 4.48 | 4.56 | 4.64 | 0.07 | -0.01 | -0.03 | 0.00 | 0.00 | 0.00 | 0.00 | 0.00 | 0.00 | 2.135 | 0.000 | 0.00 | 13.1 |
| 2.6 | 4.54 | 4.63 | 4.71 | 0.08 | -0.01 | -0.04 | 0.00 | 0.00 | 0.00 | 0.00 | 0.00 | 0.00 | 2.152 | 0.000 | 0.00 | 13.4 |
| 2.7 | 4.62 | 4.72 | 4.79 | 0.08 | -0.01 | -0.05 | 0.00 | 0.00 | 0.00 | 0.00 | 0.00 | 0.00 | 2.171 | 0.000 | 0.00 | 13.6 |
| 2.8 | 4.72 | 4.81 | 4.89 | 0.08 | -0.01 | -0.06 | 0.00 | 0.00 | 0.00 | 0.00 | 0.00 | 0.00 | 2.193 | 0.000 | 0.00 | 14.0 |
| 2.9 | 4.83 | 4.93 | 5.01 | 0.08 | -0.01 | -0.07 | 0.00 | 0.00 | 0.00 | 0.00 | 0.00 | 0.00 | 2.219 | 0.000 | 0.00 | 14.3 |
| 3.0 | 4.97 | 5.08 | 5.15 | 0.07 | 0.00 | -0.10 | 0.00 | 0.00 | 0.00 | 0.00 | 0.00 | 0.00 | 2.251 | 0.000 | 0.00 | 14.8 |
| 3.1 | 5.19 | 5.29 | 5.34 | 0.06 | 0.00 | -0.15 | 0.00 | 0.00 | 0.00 | 0.00 | 0.00 | 0.00 | 2.296 | 0.000 | 0.00 | 15.5 |
| 3.2 | 5.53 | 5.69 | 5.67 | 0.07 | 0.00 | -0.31 | 0.22 | 0.06 | 0.03 | -0.04 | 0.00 | -0.04 | 2.373 | 0.022 | 0.72 | 16.6 |
| 3.3 | 5.78 | 5.97 | 6.03 | -0.15 | 0.22 | -0.33 | 0.60 | 0.64 | 0.35 | -0.05 | 0.01 | -0.39 | 2.437 | 0.108 | 3.62 | 17.6 |
| 3.4 | 5.46 | 5.64 | 6.08 | 0.22 | -0.03 | -0.05 | 0.63 | 0.90 | 0.86 | -0.22 | 0.23 | -0.41 | 2.399 | 0.166 | 5.73 | 17.2 |
| 3.5 | 5.68 | 5.19 | 5.62 | 0.45 | -0.27 | 0.61 | 1.49 | 1.16 | 1.29 | -0.24 | 0.08 | -0.50 | 2.361 | 0.278 | 9.88 | 17.1 |
| 3.6 | 5.37 | 5.66 | 5.73 | 0.62 | -0.07 | 0.50 | 1.30 | 0.95 | 1.07 | 0.21 | 0.03 | -0.23 | 2.375 | 0.233 | 8.50 | 16.9 |
| 3.7 | 4.83 | 5.36 | 5.37 | -0.13 | 0.01 | 0.63 | 1.25 | 1.07 | 1.23 | 0.07 | -0.02 | -0.01 | 2.292 | 0.258 | 9.69 | 15.9 |
| 3.8 | 4.81 | 5.41 | 6.00 | 0.29 | -0.12 | 0.45 | 1.33 | 1.54 | 1.11 | -0.08 | 0.12 | 0.18 | 2.342 | 0.283 | 10.89 | 16.7 |
| 3.9 | 5.22 | 5.85 | 5.67 | 0.17 | 0.04 | 0.41 | 1.13 | 1.24 | 1.80 | 0.09 | -0.01 | 0.27 | 2.380 | 0.292 | 11.55 | 17.3 |
| 4.0 | 5.06 | 5.47 | 5.73 | 0.43 | -0.16 | 0.45 | 1.09 | 1.84 | 2.20 | 0.19 | 0.03 | 0.62 | 2.357 | 0.363 | 14.73 | 17.3 |
| 4.1 | 5.20 | 5.49 | 4.87 | 0.15 | -0.36 | -0.08 | 1.21 | 1.71 | 1.84 | 0.14 | 0.02 | 0.21 | 2.303 | 0.345 | 14.33 | 16.5 |
| 4.2 | 5.17 | 5.37 | 5.14 | 0.28 | 0.00 | 0.00 | 1.48 | 1.90 | 1.17 | 0.00 | -0.35 | 0.11 | 2.310 | 0.329 | 14.00 | 16.5 |
| 4.3 | 5.22 | 5.41 | 5.52 | 0.13 | 0.05 | -0.09 | 1.39 | 2.20 | 1.45 | 0.05 | -0.03 | 0.62 | 2.347 | 0.358 | 15.59 | 17.3 |
| 4.4 | 5.66 | 5.51 | 6.10 | 0.27 | -0.10 | -0.34 | 1.32 | 1.96 | 1.18 | -0.12 | 0.03 | 0.38 | 2.419 | 0.308 | 13.72 | 18.0 |
| 4.5 | 5.67 | 5.07 | 6.14 | 0.74 | -0.07 | -0.26 | 1.45 | 1.93 | 1.96 | 0.09 | -0.03 | 0.33 | 2.401 | 0.370 | 16.89 | 17.9 |
| 4.6 | 6.23 | 5.53 | 6.64 | 0.64 | -0.47 | -0.72 | 1.76 | 1.79 | 2.28 | 0.30 | -0.05 | 0.17 | 2.506 | 0.388 | 18.08 | 19.3 |
| 4.7 | 5.42 | 5.63 | 5.44 | 0.46 | -0.16 | -0.67 | 2.45 | 2.66 | 3.37 | 0.58 | -0.20 | -0.36 | 2.417 | 0.585 | 27.86 | 19.5 |
| 4.8 | 5.26 | 4.64 | 5.04 | -0.10 | 0.02 | 0.31 | 2.48 | 2.57 | 2.88 | 0.89 | -0.49 | -0.89 | 2.304 | 0.574 | 27.90 | 18.5 |
| 4.9 | 5.46 | 5.34 | 5.12 | -0.09 | -0.11 | -0.03 | 2.25 | 2.38 | 2.55 | 0.88 | -0.14 | -0.12 | 2.359 | 0.507 | 25.20 | 18.4 |
| 5.0 | 5.24 | 5.20 | 5.11 | -0.40 | 0.25 | 0.27 | 2.23 | 2.23 | 2.28 | 0.36 | -0.30 | -0.24 | 2.327 | 0.482 | 24.42 | 17.8 |
| 5.1 | 5.12 | 4.96 | 5.63 | -0.20 | 0.20 | 0.23 | 2.91 | 2.58 | 2.76 | 0.24 | -0.30 | 0.12 | 2.362 | 0.582 | 30.08 | 18.9 |
| 5.2 | 4.89 | 4.70 | 5.37 | -0.54 | 0.09 | 0.20 | 2.33 | 2.69 | 2.47 | 0.35 | -0.33 | 0.01 | 2.298 | 0.543 | 28.60 | 17.9 |
| 5.3 | 5.08 | 5.28 | 5.42 | -0.41 | 0.09 | 0.24 | 2.55 | 2.60 | 3.17 | 0.04 | -0.23 | 0.33 | 2.368 | 0.586 | 31.47 | 18.9 |
| 5.4 | 5.62 | 5.77 | 5.90 | -0.11 | 0.29 | -0.02 | 1.90 | 2.39 | 2.36 | 0.11 | -0.08 | -0.04 | 2.443 | 0.453 | 24.80 | 19.0 |
| 5.5 | 5.77 | 5.88 | 6.14 | -0.09 | 0.40 | 0.44 | 2.56 | 3.20 | 2.65 | 0.16 | -0.23 | -0.08 | 2.499 | 0.560 | 31.24 | 20.5 |
| 5.6 | 5.76 | 5.13 | 6.24 | -0.20 | 0.26 | 0.04 | 2.99 | 3.21 | 4.44 | 0.05 | 0.23 | 0.75 | 2.493 | 0.711 | 40.36 | 21.5 |
| 5.7 | 6.11 | 5.69 | 6.07 | -0.04 | 0.31 | 0.07 | 3.28 | 3.82 | 5.85 | 0.19 | -0.13 | 0.72 | 2.580 | 0.837 | 48.33 | 23.7 |
| 5.8 | 6.23 | 5.20 | 5.84 | -0.47 | 0.47 | -0.34 | 3.57 | 4.19 | 4.24 | 0.63 | 0.19 | 0.20 | 2.526 | 0.792 | 46.55 | 22.8 |
| 5.9 | 6.01 | 5.11 | 5.43 | -0.08 | 0.14 | -0.32 | 3.93 | 3.92 | 5.37 | -0.19 | 0.26 | 0.24 | 2.508 | 0.879 | 52.55 | 23.3 |
| 6.0 | 5.45 | 5.28 | 4.16 | -0.26 | -0.16 | -0.44 | 4.55 | 4.62 | 5.35 | 0.65 | -0.03 | -0.25 | 2.439 | 0.992 | 60.35 | 24.1 |
| 6.1 | 5.73 | 5.18 | 4.10 | -0.71 | -0.15 | 0.20 | 3.85 | 3.90 | 4.14 | -0.16 | 0.15 | 0.15 | 2.386 | 0.831 | 51.36 | 21.6 |
| 6.2 | 6.01 | 5.26 | 5.14 | -0.22 | 0.07 | -0.07 | 4.62 | 3.69 | 4.34 | -0.63 | -0.07 | 0.59 | 2.488 | 0.848 | 53.27 | 22.7 |
| 6.3 | 5.36 | 4.96 | 4.95 | 0.08 | 0.02 | -0.09 | 4.78 | 4.62 | 4.69 | -0.10 | 0.14 | 0.45 | 2.451 | 0.958 | 61.16 | 23.6 |
| 6.4 | 5.18 | 5.53 | 4.91 | -0.11 | 0.10 | -0.20 | 4.77 | 4.97 | 4.89 | 0.06 | 0.48 | -0.11 | 2.484 | 0.982 | 63.71 | 24.2 |
| 6.5 | 5.14 | 5.22 | 4.82 | 0.27 | 0.02 | -0.27 | 5.30 | 5.36 | 5.32 | -0.07 | 0.08 | 0.24 | 2.490 | 1.069 | 70.43 | 25.3 |
| 6.6 | 4.98 | 4.69 | 4.99 | 0.28 | 0.05 | -0.13 | 5.92 | 5.53 | 5.73 | 0.00 | 0.22 | -0.09 | 2.492 | 1.149 | 76.85 | 26.2 |
| 6.7 | 4.44 | 4.54 | 4.10 | 0.11 | -0.09 | -0.08 | 6.42 | 5.90 | 5.98 | 0.28 | 0.08 | -0.36 | 2.435 | 1.252 | 85.04 | 27.1 |
| 6.8 | 4.19 | 3.71 | 3.42 | -0.05 | -0.41 | 0.22 | 6.41 | 6.61 | 6.20 | 0.47 | 0.10 | -0.06 | 2.368 | 1.353 | 93.27 | 28.2 |
| 6.9 | 3.52 | 3.46 | 3.15 | -0.13 | -0.19 | 0.12 | 6.17 | 6.28 | 6.09 | -0.20 | 0.00 | -0.22 | 2.283 | 1.353 | 94.65 | 27.6 |
| 7.0 | 3.68 | 3.03 | 3.18 | -0.03 | 0.06 | -0.33 | 6.41 | 6.09 | 6.32 | -0.12 | 0.25 | 0.00 | 2.279 | 1.377 | 97.68 | 28.0 |
| 7.1 | 3.25 | 2.24 | 2.50 | -0.15 | -0.16 | -0.25 | 6.37 | 6.50 | 6.19 | 0.00 | 0.09 | 0.03 | 2.186 | 1.454 | 104.62 | 28.8 |
| 7.2 | 2.46 | 2.61 | 2.04 | -0.36 | -0.29 | -0.05 | 6.51 | 5.65 | 6.19 | 0.25 | 0.29 | -0.27 | 2.113 | 1.447 | 105.62 | 28.3 |
| 7.3 | 1.92 | 1.73 | 1.65 | -0.03 | -0.32 | 0.04 | 5.91 | 6.08 | 5.75 | -0.13 | -0.36 | -0.25 | 1.993 | 1.483 | 109.76 | 28.6 |
| 7.4 | 2.14 | 1.86 | 1.54 | -0.39 | -0.25 | -0.04 | 6.09 | 5.63 | 5.84 | 0.21 | -0.19 | -0.27 | 1.998 | 1.465 | 109.86 | 28.3 |
| 7.5 | 1.05 | 1.36 | 1.59 | -0.12 | -0.19 | 0.04 | 6.19 | 5.71 | 5.80 | -0.50 | -0.49 | 0.37 | 1.922 | 1.535 | 116.71 | 29.4 |
| 7.6 | 0.96 | 0.97 | 1.17 | 0.41 | -0.05 | -0.28 | 5.97 | 6.25 | 5.95 | -0.14 | -0.61 | 0.31 | 1.895 | 1.598 | 123.12 | 30.7 |
| 7.7 | 0.80 | 0.82 | 0.82 | 0.15 | 0.34 | -0.21 | 5.30 | 5.44 | 5.65 | 0.29 | -0.31 | -0.30 | 1.780 | 1.535 | 119.81 | 29.4 |
| 7.8 | 0.72 | 0.90 | 0.80 | 0.24 | 0.06 | -0.24 | 5.17 | 4.96 | 5.24 | 0.28 | -0.07 | -0.25 | 1.731 | 1.480 | 117.01 | 28.3 |
| 7.9 | 0.69 | 0.56 | 0.70 | 0.07 | 0.32 | 0.14 | 4.65 | 4.85 | 4.90 | 0.09 | -0.04 | -0.32 | 1.658 | 1.448 | 115.98 | 27.6 |
| 8.0 | 0.16 | 0.32 | 0.32 | 0.11 | 0.06 | 0.05 | 4.63 | 5.05 | 4.79 | 0.20 | 0.10 | -0.36 | 1.596 | 1.510 | 122.44 | 29.2 |
| 8.1 | 0.38 | 0.32 | 0.25 | -0.07 | 0.23 | 0.05 | 4.48 | 4.47 | 4.80 | 0.24 | -0.09 | -0.37 | 1.568 | 1.462 | 120.03 | 28.1 |
| 8.2 | 0.30 | 0.48 | 0.60 | -0.17 | -0.08 | 0.11 | 4.37 | 4.11 | 4.38 | 0.08 | -0.05 | -0.20 | 1.544 | 1.387 | 115.26 | 26.4 |
| 8.3 | 0.57 | 0.44 | 0.24 | -0.13 | -0.08 | 0.30 | 4.16 | 4.39 | 4.47 | 0.21 | 0.07 | -0.14 | 1.545 | 1.404 | 118.13 | 26.9 |
| 8.4 | 0.10 | 0.11 | 0.15 | 0.04 | -0.06 | 0.18 | 3.99 | 3.94 | 4.29 | 0.15 | -0.05 | -0.19 | 1.448 | 1.407 | 119.77 | 27.3 |
| 8.5 | 0.54 | 0.51 | 0.37 | -0.08 | -0.08 | 0.02 | 3.88 | 3.69 | 3.97 | 0.07 | -0.11 | -0.10 | 1.475 | 1.304 | 112.36 | 24.6 |
| 8.6 | 0.25 | 0.50 | 0.18 | -0.01 | 0.03 | 0.26 | 3.90 | 3.79 | 4.22 | 0.25 | -0.26 | -0.12 | 1.466 | 1.356 | 118.17 | 25.9 |
| 8.7 | 0.26 | 0.61 | 0.30 | -0.16 | 0.07 | 0.27 | 3.68 | 4.00 | 4.02 | 0.24 | -0.05 | 0.01 | 1.468 | 1.327 | 117.04 | 25.3 |
| 8.8 | 0.21 | 0.19 | 0.22 | -0.32 | 0.17 | 0.08 | 3.71 | 4.04 | 4.24 | 0.20 | -0.15 | 0.21 | 1.450 | 1.377 | 122.84 | 26.6 |
| 8.9 | 0.21 | 0.23 | -0.15 | -0.29 | 0.07 | -0.11 | 3.88 | 3.87 | 3.86 | 0.02 | -0.05 | 0.20 | 1.408 | 1.374 | 123.95 | 26.8 |
| 9.0 | 0.15 | 0.41 | -0.10 | -0.05 | 0.19 | 0.10 | 3.82 | 3.84 | 4.20 | 0.01 | -0.01 | -0.07 | 1.434 | 1.379 | 125.79 | 26.7 |
| 9.1 | 0.14 | 0.04 | -0.12 | -0.40 | -0.11 | -0.10 | 3.58 | 3.92 | 3.40 | 0.00 | -0.15 | 0.04 | 1.352 | 1.345 | 124.05 | 26.5 |
| 9.2 | 0.28 | 0.24 | 0.02 | -0.22 | 0.07 | -0.09 | 3.66 | 3.80 | 3.53 | 0.17 | -0.11 | 0.04 | 1.387 | 1.321 | 123.14 | 25.5 |
| 9.3 | 0.09 | -0.10 | -0.16 | -0.27 | 0.12 | 0.14 | 3.54 | 3.81 | 3.49 | -0.11 | -0.06 | -0.03 | 1.334 | 1.355 | 127.69 | 26.8 |
| 9.4 | 0.25 | -0.10 | -0.39 | -0.12 | 0.02 | 0.16 | 3.64 | 3.62 | 3.56 | 0.01 | 0.08 | 0.00 | 1.328 | 1.357 | 129.29 | 27.0 |
| 9.5 | -0.30 | -0.47 | -0.17 | -0.03 | 0.08 | 0.15 | 3.59 | 3.28 | 3.34 | -0.17 | 0.02 | -0.04 | 1.246 | 1.366 | 131.52 | 27.9 |
| 9.6 | -0.06 | -0.26 | -0.33 | -0.01 | 0.05 | -0.13 | 3.41 | 3.57 | 3.39 | -0.07 | -0.12 | 0.00 | 1.274 | 1.356 | 131.96 | 27.3 |
| 9.7 | -0.28 | -0.43 | -0.40 | -0.06 | 0.13 | 0.06 | 3.43 | 3.38 | 3.41 | 0.07 | 0.07 | 0.06 | 1.237 | 1.378 | 135.50 | 28.4 |
| 9.8 | -0.09 | -0.33 | -0.32 | -0.19 | 0.09 | -0.05 | 3.33 | 3.37 | 3.26 | -0.06 | 0.15 | -0.11 | 1.241 | 1.337 | 132.79 | 27.2 |
| 9.9 | -0.32 | -0.32 | -0.23 | -0.18 | 0.07 | 0.01 | 3.45 | 3.16 | 3.47 | -0.10 | 0.10 | 0.04 | 1.241 | 1.353 | 135.80 | 27.7 |
| 10.0 | -0.21 | -0.65 | -0.35 | -0.08 | -0.05 | -0.02 | 3.35 | 3.14 | 3.26 | -0.20 | 0.04 | -0.03 | 1.198 | 1.356 | 137.44 | 28.3 |
| 10.1 | -0.16 | -0.46 | -0.71 | -0.06 | -0.04 | 0.01 | 3.19 | 3.21 | 3.02 | -0.22 | 0.10 | -0.08 | 1.168 | 1.344 | 137.61 | 28.3 |
| 10.2 | -0.41 | -0.30 | -0.54 | -0.10 | 0.03 | 0.07 | 3.28 | 2.93 | 2.95 | -0.06 | -0.02 | -0.01 | 1.154 | 1.322 | 136.72 | 27.8 |
| 10.3 | -0.51 | -0.61 | -0.51 | -0.11 | -0.02 | -0.12 | 3.31 | 3.00 | 3.08 | -0.14 | 0.08 | 0.04 | 1.146 | 1.364 | 142.37 | 29.1 |
| 10.4 | -0.66 | -0.61 | -0.74 | -0.10 | 0.00 | 0.10 | 2.96 | 2.84 | 2.70 | -0.20 | -0.01 | 0.06 | 1.059 | 1.338 | 141.06 | 29.9 |
| 10.5 | -0.59 | -0.72 | -0.76 | -0.01 | 0.05 | 0.04 | 2.74 | 2.76 | 2.80 | -0.13 | -0.01 | -0.16 | 1.039 | 1.331 | 141.67 | 29.9 |
| 10.6 | -0.69 | -0.87 | -0.80 | 0.13 | 0.02 | 0.05 | 2.76 | 2.61 | 2.64 | -0.03 | -0.05 | -0.13 | 0.999 | 1.336 | 143.51 | 30.9 |
| 10.7 | -0.78 | -0.73 | -0.84 | -0.08 | 0.04 | 0.05 | 2.67 | 2.51 | 2.48 | -0.05 | 0.03 | -0.03 | 0.972 | 1.314 | 142.47 | 30.8 |
| 10.8 | -0.80 | -0.84 | -0.96 | -0.04 | -0.09 | 0.06 | 2.72 | 2.46 | 2.44 | -0.09 | 0.04 | 0.05 | 0.954 | 1.332 | 145.78 | 31.8 |
| 10.9 | -0.82 | -0.77 | -0.67 | -0.01 | -0.04 | 0.08 | 2.49 | 2.22 | 2.39 | -0.09 | 0.02 | -0.08 | 0.930 | 1.272 | 140.52 | 30.4 |
| 11.0 | -0.77 | -0.94 | -0.76 | 0.01 | -0.02 | 0.14 | 2.25 | 2.12 | 2.14 | -0.05 | 0.02 | 0.00 | 0.865 | 1.253 | 139.72 | 31.5 |
| 11.1 | -0.76 | -0.72 | -0.74 | 0.03 | -0.08 | 0.08 | 2.27 | 2.06 | 2.15 | -0.05 | -0.06 | -0.03 | 0.878 | 1.230 | 138.37 | 30.3 |
| 11.2 | -0.67 | -0.63 | -0.85 | -0.11 | 0.07 | 0.12 | 2.04 | 1.96 | 1.88 | -0.07 | 0.04 | 0.08 | 0.829 | 1.185 | 134.48 | 30.4 |
| 11.3 | -0.70 | -0.60 | -0.76 | -0.03 | 0.04 | 0.03 | 2.13 | 1.89 | 1.84 | 0.00 | 0.01 | 0.04 | 0.832 | 1.175 | 134.54 | 29.8 |
| 11.4 | -0.74 | -0.62 | -0.60 | -0.04 | 0.04 | 0.06 | 1.99 | 1.88 | 1.81 | 0.00 | 0.01 | 0.08 | 0.820 | 1.152 | 133.13 | 29.3 |
| 11.5 | -0.55 | -0.66 | -0.71 | -0.01 | 0.07 | 0.07 | 1.95 | 1.71 | 1.71 | -0.09 | 0.06 | 0.00 | 0.794 | 1.127 | 131.37 | 29.4 |
| 11.6 | -0.69 | -0.55 | -0.51 | -0.05 | 0.02 | 0.05 | 1.88 | 1.67 | 1.74 | 0.00 | 0.08 | -0.04 | 0.799 | 1.104 | 129.84 | 28.3 |
| 11.7 | -0.67 | -0.56 | -0.57 | -0.06 | -0.03 | 0.08 | 1.76 | 1.65 | 1.62 | -0.06 | 0.05 | 0.06 | 0.769 | 1.090 | 129.20 | 28.8 |
| 11.8 | -0.57 | -0.46 | -0.52 | -0.04 | 0.02 | 0.06 | 1.53 | 1.61 | 1.70 | -0.04 | 0.04 | 0.10 | 0.768 | 1.052 | 125.77 | 27.6 |
| 11.9 | -0.53 | -0.46 | -0.57 | -0.03 | -0.03 | 0.08 | 1.57 | 1.50 | 1.59 | -0.05 | 0.09 | 0.01 | 0.748 | 1.039 | 125.30 | 27.7 |
| 12.0 | -0.51 | -0.44 | -0.61 | -0.01 | -0.07 | 0.04 | 1.62 | 1.49 | 1.58 | -0.05 | 0.07 | 0.03 | 0.751 | 1.042 | 126.72 | 27.6 |
| 12.1 | -0.52 | -0.37 | -0.47 | -0.02 | -0.07 | 0.06 | 1.54 | 1.45 | 1.47 | -0.04 | 0.08 | 0.01 | 0.743 | 1.002 | 122.83 | 26.5 |
| 12.2 | -0.47 | -0.31 | -0.41 | 0.02 | -0.06 | 0.04 | 1.43 | 1.53 | 1.46 | -0.04 | 0.04 | 0.04 | 0.751 | 0.979 | 121.09 | 25.4 |
| 12.3 | -0.36 | -0.33 | -0.43 | 0.02 | -0.07 | 0.04 | 1.44 | 1.39 | 1.31 | -0.04 | -0.04 | 0.06 | 0.726 | 0.950 | 118.40 | 25.3 |
| 12.4 | -0.49 | -0.26 | -0.32 | -0.04 | -0.01 | 0.05 | 1.49 | 1.46 | 1.28 | -0.05 | -0.01 | 0.06 | 0.741 | 0.952 | 119.62 | 24.8 |
| 12.5 | -0.45 | -0.31 | -0.37 | 0.03 | 0.03 | -0.01 | 1.38 | 1.39 | 1.44 | -0.01 | 0.05 | 0.00 | 0.733 | 0.957 | 121.25 | 25.2 |
| 12.6 | -0.37 | -0.24 | -0.38 | 0.04 | -0.01 | 0.00 | 1.37 | 1.42 | 1.34 | -0.02 | 0.04 | 0.09 | 0.737 | 0.933 | 119.17 | 24.2 |
| 12.7 | -0.29 | -0.34 | -0.31 | -0.02 | -0.10 | -0.01 | 1.34 | 1.35 | 1.32 | -0.09 | 0.03 | 0.05 | 0.729 | 0.918 | 118.20 | 24.0 |
| 12.8 | -0.32 | -0.23 | -0.33 | 0.03 | -0.08 | -0.04 | 1.32 | 1.26 | 1.26 | 0.02 | -0.03 | 0.01 | 0.714 | 0.896 | 116.20 | 23.7 |
| 12.9 | -0.35 | -0.25 | -0.26 | -0.03 | -0.01 | 0.01 | 1.29 | 1.23 | 1.18 | -0.07 | 0.01 | 0.08 | 0.700 | 0.881 | 115.24 | 23.7 |
| 13.0 | -0.32 | -0.23 | -0.22 | 0.02 | -0.04 | -0.04 | 1.28 | 1.27 | 1.24 | -0.03 | 0.03 | -0.04 | 0.718 | 0.880 | 115.92 | 22.9 |
| 13.1 | -0.30 | -0.26 | -0.28 | 0.00 | -0.07 | 0.05 | 1.16 | 1.28 | 1.18 | -0.02 | -0.03 | 0.03 | 0.692 | 0.872 | 115.75 | 23.7 |
| 13.5 | -0.20 | -0.27 | -0.26 | -0.01 | -0.02 | 0.01 | 1.08 | 1.09 | 1.07 | 0.00 | -0.03 | 0.00 | 0.657 | 0.823 | 112.60 | 23.3 |
| 14.0 | -0.14 | -0.11 | -0.16 | -0.01 | 0.01 | 0.00 | 1.00 | 0.95 | 0.90 | 0.00 | 0.02 | 0.02 | 0.642 | 0.740 | 105.06 | 20.9 |
| 14.5 | -0.04 | 0.00 | 0.01 | 0.00 | 0.01 | 0.01 | 0.87 | 0.82 | 0.75 | -0.02 | -0.01 | 0.01 | 0.634 | 0.641 | 94.24 | 17.7 |
| 15.0 | 0.12 | 0.18 | 0.07 | 0.01 | 0.00 | -0.01 | 0.76 | 0.79 | 0.77 | 0.00 | 0.00 | -0.08 | 0.673 | 0.575 | 87.43 | 14.0 |
| 15.5 | 0.23 | 0.20 | 0.19 | -0.05 | 0.00 | 0.01 | 0.66 | 0.63 | 0.68 | 0.01 | 0.02 | 0.04 | 0.668 | 0.488 | 76.70 | 11.6 |
| 16.0 | 0.56 | 0.49 | 0.36 | -0.02 | -0.02 | -0.07 | 0.78 | 0.82 | 0.94 | -0.09 | -0.04 | 0.14 | 0.849 | 0.500 | 81.09 | 7.5 |
| 16.5 | 0.41 | 0.34 | 0.23 | -0.02 | 0.10 | -0.09 | 1.19 | 1.25 | 1.17 | -0.06 | -0.03 | 0.00 | 0.887 | 0.678 | 113.46 | 11.9 |
| 17.0 | 0.33 | 0.05 | 0.16 | 0.00 | -0.01 | -0.01 | 1.08 | 1.15 | 0.89 | -0.03 | -0.08 | -0.03 | 0.786 | 0.661 | 113.90 | 13.5 |
| 17.5 | -0.15 | -0.23 | -0.08 | 0.13 | 0.07 | 0.11 | 1.01 | 1.03 | 1.05 | -0.01 | 0.02 | -0.04 | 0.667 | 0.773 | 137.10 | 21.1 |
| 18.0 | -0.24 | -0.22 | -0.19 | 0.00 | -0.04 | 0.00 | 0.74 | 0.64 | 0.78 | 0.03 | 0.08 | 0.05 | 0.516 | 0.696 | 126.93 | 26.0 |
| 18.5 | -0.07 | -0.05 | -0.03 | 0.00 | 0.00 | 0.02 | 0.46 | 0.45 | 0.47 | 0.01 | 0.00 | -0.03 | 0.453 | 0.506 | 94.95 | 23.5 |
| 19.0 | 0.02 | 0.02 | 0.06 | 0.00 | 0.00 | 0.01 | 0.41 | 0.39 | 0.43 | -0.01 | 0.03 | 0.02 | 0.471 | 0.434 | 83.56 | 20.0 |
| 19.5 | 0.15 | 0.14 | 0.13 | -0.01 | 0.00 | -0.01 | 0.34 | 0.31 | 0.33 | 0.01 | 0.02 | 0.01 | 0.500 | 0.330 | 65.17 | 15.2 |
| 20.0 | 0.20 | 0.23 | 0.21 | 0.00 | 0.01 | 0.00 | 0.38 | 0.39 | 0.36 | 0.00 | -0.01 | 0.01 | 0.567 | 0.333 | 67.48 | 11.6 |
| 20.5 | 0.23 | 0.21 | 0.23 | -0.01 | 0.01 | -0.01 | 0.32 | 0.31 | 0.32 | -0.01 | -0.01 | 0.01 | 0.554 | 0.288 | 59.81 | 11.3 |
| 21.0 | 0.25 | 0.26 | 0.25 | 0.00 | 0.00 | -0.01 | 0.27 | 0.27 | 0.27 | -0.01 | 0.01 | 0.00 | 0.558 | 0.244 | 51.93 | 10.2 |
| 21.5 | 0.27 | 0.28 | 0.28 | 0.00 | 0.00 | 0.00 | 0.23 | 0.22 | 0.23 | 0.00 | 0.00 | 0.00 | 0.565 | 0.200 | 43.50 | 9.2 |
| 22.0 | 0.33 | 0.33 | 0.33 | 0.00 | -0.01 | 0.00 | 0.19 | 0.19 | 0.18 | -0.01 | 0.00 | 0.00 | 0.596 | 0.156 | 34.77 | 7.3 |
| 22.5 | 0.37 | 0.38 | 0.37 | 0.00 | 0.00 | 0.00 | 0.18 | 0.18 | 0.17 | 0.00 | -0.01 | 0.00 | 0.626 | 0.139 | 31.77 | 6.0 |
| 23.0 | 0.39 | 0.39 | 0.39 | 0.01 | 0.00 | 0.00 | 0.17 | 0.17 | 0.16 | 0.00 | -0.01 | 0.00 | 0.640 | 0.129 | 30.16 | 5.4 |
| 23.5 | 0.42 | 0.42 | 0.42 | 0.01 | 0.00 | 0.00 | 0.15 | 0.15 | 0.15 | 0.00 | 0.00 | 0.00 | 0.657 | 0.114 | 27.05 | 4.7 |

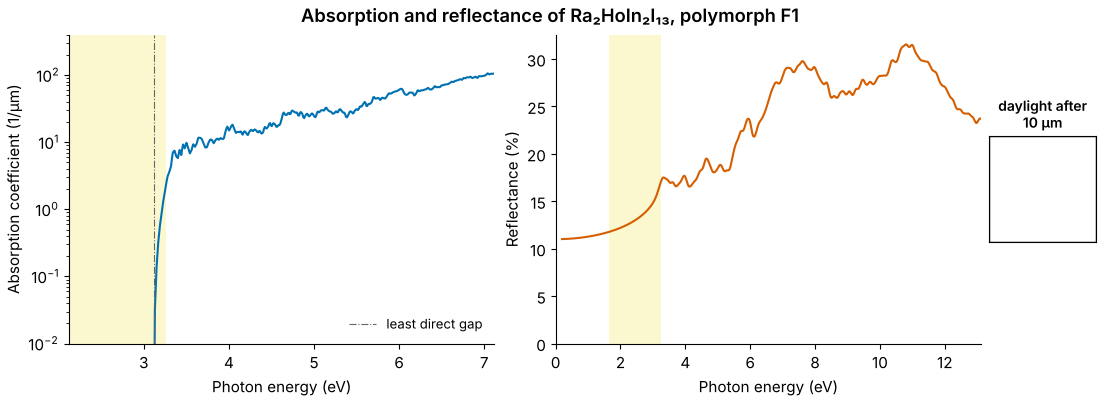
The absorption coefficient of the mean permittivity (left), and the reflectance face on as a mean over polarisations, smoothed by 0.05 eV (middle), moved up by 0.56 eV to HSE06's gap. Yellow marks the visible range. The square is the colour of daylight after 10 µm of the crystal, with no loss to reflection.

Daylight that has passed 10 µm of the crystal has the CIELAB coordinates L* 100, a* 0, b* 0, which is colourless. With no shift it has L* 99, a* -27, b* 95, which is yellow. Daylight and the eye are the CIE's standards, D65 and the observer of 1931. Excitons, which are left out, absorb below the gap, and so could colour it.

These are the most prominent peaks of the mean ε₂ between bands below 13 eV, after smoothing by 0.1 eV. The shares are those of the transitions within 0.25 eV of each, by the shells on which they start and end.

| Energy (eV) | ε₂ | Largest shares |
| --- | --- | --- |
| 7.08 | 6.34 | I p → Ra d 25%, I p → Ho d 17% and I p → I p 14% |

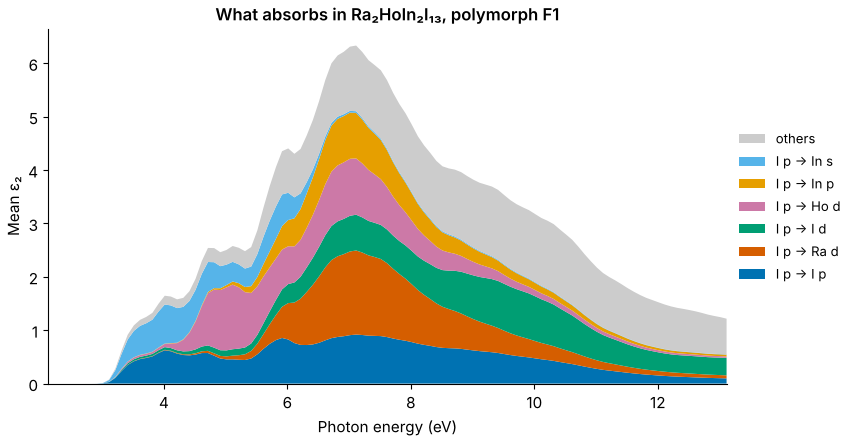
The mean ε₂, moved up by 0.56 eV to HSE06's gap, smoothed by 0.1 eV and split by the shells on which its transitions start and end. The shares are those at the coarser mesh's points, by the states' weights in the atoms' spheres.

#### Energy loss and films

A fast electron loses energy in proportion to −Im(1/ε), which peaks at a plasmon, where ε₁ passes through zero. A peak at which ε₁ stays far from zero comes from transitions between bands, and the main plasmon can lie above the range shown. Local fields, which are left out, move such peaks, and transitions above 30 eV count here only by their static part.

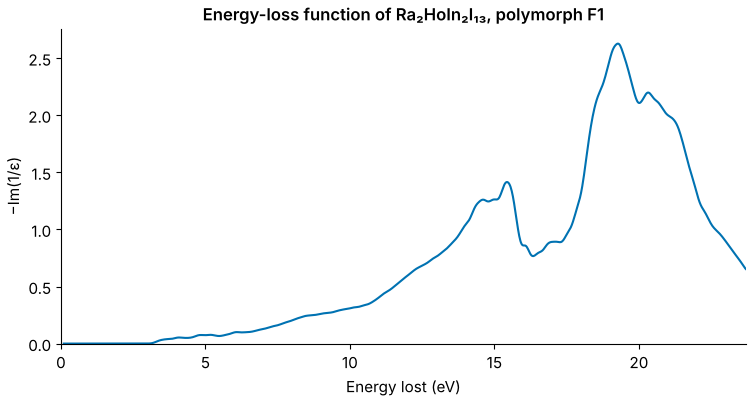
The loss function of the mean permittivity, as fast electrons would see it at small angles, moved up by 0.56 eV to HSE06's gap, smoothed by 0.1 eV.

| Peak (eV) | −Im(1/ε) | ε₁ there | ε₂ there |
| --- | --- | --- | --- |
| 15.44 | 1.41 | 0.20 | 0.67 |
| 19.28 | 2.63 | 0.08 | 0.35 |

A free-standing film of thickness d passes the share |(1 − r²) e^(iδ) / (1 − r² e^(2iδ))|² of the light, with r = (√ε − 1)/(√ε + 1) and δ = 2π √ε d/λ. The table gives it in %, for the mean permittivity.

| Wavelength (nm) | 50 nm | 200 nm | 1000 nm |
| --- | --- | --- | --- |
| 193 | 2.2 | 0.0 | 0.0 |
| 248 | 23.1 | 0.5 | 0.0 |
| 355 | 41.0 | 11.0 | 0.0 |
| 405 | 55.2 | 70.6 | 71.5 |
| 486 | 59.6 | 75.7 | 83.3 |
| 589 | 65.9 | 62.5 | 96.3 |
| 656 | 69.7 | 75.3 | 71.7 |
| 1064 | 84.6 | 78.5 | 82.5 |
| 1550 | 91.9 | 63.9 | 65.5 |
| 2500 | 96.7 | 71.5 | 66.3 |

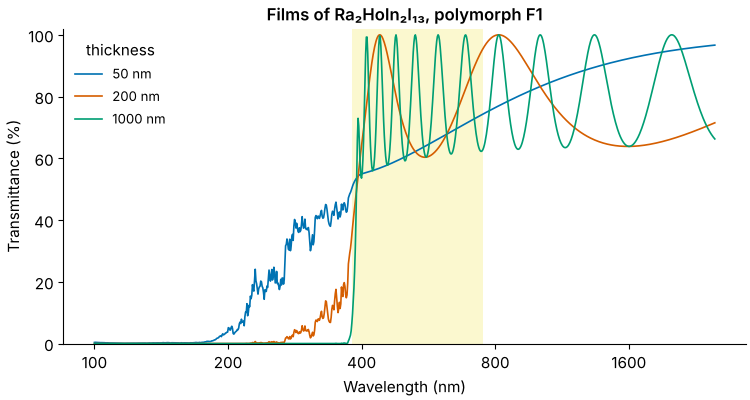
The transmittance of free-standing films of fine grains, with their interference fringes, moved up by 0.56 eV to HSE06's gap. Yellow marks the visible range.

#### Refractive index

Under the gap the principal indices are the roots of the tensor's eigenvalues, and the birefringence is the greatest less the least. The lattice's part, which lowers the index in the infrared, is left out.

| Wavelength (nm) | Least | Middle | Greatest | Mean | Birefringence |
| --- | --- | --- | --- | --- | --- |
| 486 | 2.113 | 2.149 | 2.168 | 2.143 | 0.054 |
| 589 | 2.057 | 2.091 | 2.105 | 2.084 | 0.049 |
| 656 | 2.037 | 2.071 | 2.084 | 2.064 | 0.047 |
| 1064 | 1.993 | 2.025 | 2.036 | 2.018 | 0.043 |
| 1550 | 1.980 | 2.011 | 2.022 | 2.004 | 0.042 |
| 2500 | 1.973 | 2.004 | 2.014 | 1.997 | 0.041 |
| 5000 | 1.970 | 2.001 | 2.011 | 1.994 | 0.041 |

The Abbe number is (n₅₈₉ − 1)/(n₄₈₆ − n₆₅₆) = 1.0844/0.07947 = 14. Infrared phonons and excitons, which are missing, would both lower it.

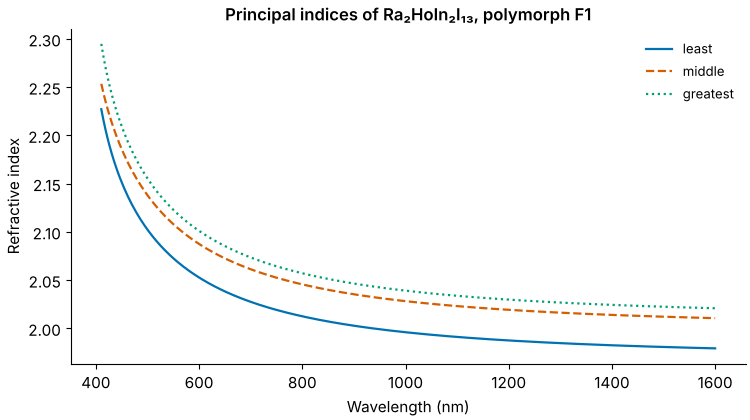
The three principal refractive indices where the crystal doesn't absorb by direct transitions, moved up by 0.56 eV to HSE06's gap. The lattice's part is left out.

Up to 2.34 eV the mean permittivity fits Sellmeier's form n² = 2.3638 + 1.6087 λ²/(λ² − 0.06533), with λ in µm, and misses by 3.1e-04 as a root mean square. From it come the group index, n − λ dn/dλ, and the dispersion of the group velocity, λ³/(2πc²) d²n/dλ². The lattice's part, which turns the dispersion negative in the infrared, is left out.

| Wavelength (nm) | Index | Group index | Dispersion (fs²/mm) |
| --- | --- | --- | --- |
| 589 | 2.085 | 2.305 | 879 |
| 656 | 2.064 | 2.229 | 695 |
| 1064 | 2.018 | 2.069 | 314 |
| 1550 | 2.004 | 2.027 | 196 |
| 2500 | 1.997 | 2.006 | 116 |

#### Excitons

The band structure's run gave the edges' curvatures along x, y and z, as inverse masses in units of the free electron's: 1.239, 0.262, 0.094 for holes and 0.913, 1.228, 0.598 for electrons. Their means are 0.532 and 0.913, so the reduced mass is μ = 1/(0.532 + 0.913) = 0.692. With the electronic permittivity ε = 3.97, the hydrogen model binds an exciton by 13.606 eV × μ/ε² = 597 meV, at a radius of 0.529 Å × ε/μ = 3.0 Å. That radius is under 8 Å, the least at which the model is trusted here, so the number only says that the exciton is tightly bound.

#### As a solar absorber

A film of thickness d with a mirror behind it absorbs the share 1 − exp(−2αd) of each energy in the standard spectrum AM1.5G (ASTM G173, 1000 W/m²), which gives its short-circuit current J. Its dark current is taken as the emission of a perfect absorber with its gap of 3.1201 eV, without spin–orbit coupling, at 300 K: J₀ = 2πq (kT)³ (x² + 2x + 2) exp(−x)/(h³c²) = 1.56e-46 mA/cm², with q the electron's charge and x the gap over kT. So a weak edge lowers the current, and isn't allowed to raise the open-circuit voltage, V = kT ln(J/J₀ + 1)/q. The efficiency is the greatest power on the diode's curve, J × V × the fill factor, over the sunlight's. All the sunlight above the gap would give 1.3 mA/cm² and 3.3%, which is Shockley and Queisser's limit. Defects, reflection and transport are left out.

| Thickness (nm) | J (mA/cm²) | Share of the light above the gap (%) | V (V) | Fill factor | Efficiency (%) |
| --- | --- | --- | --- | --- | --- |
| 50 | 0.51 | 40 | 2.709 | 0.946 | 1.3 |
| 100 | 0.74 | 58 | 2.719 | 0.947 | 1.9 |
| 200 | 0.93 | 73 | 2.725 | 0.947 | 2.4 |
| 500 | 1.06 | 84 | 2.728 | 0.947 | 2.7 |
| 1000 | 1.13 | 89 | 2.730 | 0.947 | 2.9 |
| 2000 | 1.17 | 92 | 2.731 | 0.947 | 3.0 |
| 5000 | 1.22 | 96 | 2.732 | 0.947 | 3.1 |

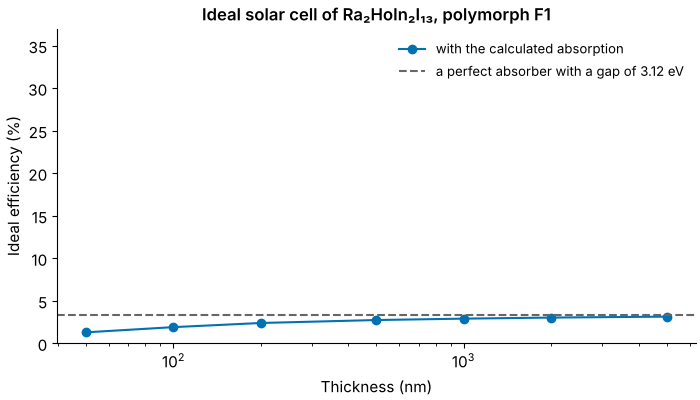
An ideal solar cell's efficiency against the film's thickness, with two passes of the light and a perfect absorber's dark current.

#### Error bars

Each value was found again from the coarser mesh's spectrum, and with the gap raised by its own error bar. Its error bar is the root of the sum of the two changes' squares. That covers the sampling of the Brillouin zone alone, and not along a₃, where both meshes have the same count. The last column has each value with r²SCAN+rVV10's own gap, and so shows how much it hangs on the functional. Neither covers excitons, local fields or the lattice's motion.

|  | Finer mesh | Coarser mesh | Gap raised by its error bar | ± | With no shift |
| --- | --- | --- | --- | --- | --- |
| Mean electronic permittivity after the shift | 3.972 | 3.961 | 3.966 | 0.012 | 4.236 |
| Least principal permittivity | 3.878 | 3.869 | 3.872 | 0.010 | 4.129 |
| Greatest principal permittivity | 4.039 | 4.025 | 4.033 | 0.015 | 4.313 |
| Mean index at 589 nm | 2.0844 | 2.0822 | 2.0823 | 0.0031 | 2.1958 |
| Birefringence at 589 nm without local fields | 0.0487 | 0.0466 | 0.0485 | 0.0022 | 0.0576 |
| Abbe number | 13.6 | 13.5 | 13.8 | 0.2 | – |
| Energy at which absorption first reaches 1 per µm (eV) | 3.215 | 3.199 | 3.228 | 0.020 | 2.662 |
| Absorption 0.5 eV above the least direct gap (1/µm) | 9.39 | 10.26 | 9.51 | 0.88 | 7.85 |
| Absorption 1 eV above the least direct gap (1/µm) | 14.07 | 11.57 | 14.25 | 2.50 | 12.03 |
| Ideal solar efficiency of a 500 nm film (%) | 2.74 | 2.82 | 2.67 | 0.11 | 9.43 |
| Ideal solar efficiency of a 2 µm film (%) | 3.03 | 3.08 | 2.96 | 0.09 | 10.48 |
| Solar limit of a perfect absorber with the same gap (%) | 3.29 | 3.29 | 3.21 | 0.08 | 11.51 |
| Reflectance at 589 nm (%) | 12.36 | 12.33 | 12.33 | 0.05 | 14.00 |

The error bar of HSE06's gaps is the 0.0133 eV between its two meshes, and covers the mesh alone.

#### Limits

The shift rests on HSE06. Another hybrid can give another gap, which the error bars don't cover.

The exciton's radius is too small for the hydrogen model, so its binding is only a rough size.

Local fields differ between the axes, so they can change the birefringence by far more than its error bar here. A self-consistent response to a field includes them, and this spectrum doesn't.

```

that is more than the sum rule allowed for, which gave no true bound
local fields are still left out, and the other values, tables and pictures keep the first bands
wall time: 1574 s on 16 CPU cores (AMD EPYC)
```

Further known sources of error: the limited number of empty bands.

## Carrier masses of Ra2HoIn2I13 (F1)

The bands are VASP's, in r²SCAN, with a Hubbard U where the polymorph has one.

The values are those of state F1-1, which stands for the polymorph.

### The bands

The cell, in Å, is the one relaxed in r²SCAN+rVV10, with 36 atoms. Tensors below are in its Cartesian frame, directions in square brackets are the nearest short multiples of its vectors, within 8°, and k-points are fractions of its reciprocal vectors.

```
   11.4083     0.3934    -0.0146
   -2.7439    11.0040    -0.2277
   -3.6751    -3.7353    13.4864
```

The density was found in r²SCAN without spin–orbit coupling, in VASP, with plane waves to 500 eV on a 3×3×2 mesh. rVV10, which serves the forces, is left out.

VASP printed these iterations, with the energy, its change and the residuals:

```
       N       E                     dE             d eps       ncg     rms          rms(c)
DAV:   1    -0.109968742151E+04   -0.10997E+04   -0.82557E+00  6060   0.122E+01    0.584E+00
DAV:   2    -0.109971557066E+04   -0.28149E-01   -0.95584E-01  7200   0.855E+00    0.447E+00
DAV:   3    -0.109970677656E+04    0.87941E-02   -0.16217E-01  7200   0.293E+00    0.227E+00
DAV:   4    -0.109970803516E+04   -0.12586E-02   -0.48729E-02  7200   0.163E+00    0.842E-01
DAV:   5    -0.109970863991E+04   -0.60475E-03   -0.10883E-02  7170   0.840E-01    0.699E-01
DAV:   6    -0.109970866312E+04   -0.23218E-04   -0.21542E-03  5400   0.319E-01    0.249E-01
DAV:   7    -0.109970873260E+04   -0.69474E-04   -0.13962E-03  4500   0.226E-01    0.873E-02
DAV:   8    -0.109970875460E+04   -0.22004E-04   -0.34225E-04  3300   0.169E-01    0.349E-02
DAV:   9    -0.109970876811E+04   -0.13503E-04   -0.17308E-04  3300   0.169E-01    0.185E-02
DAV:  10    -0.109970877604E+04   -0.79312E-05   -0.97753E-05  3300   0.130E-01    0.103E-02
DAV:  11    -0.109970878046E+04   -0.44229E-05   -0.50226E-05  3030   0.102E-01
   1 F= -.10997088E+04 E0= -.10997088E+04  d E =-.975867E-12
```

Transport needs the bands' slopes within a few kT of each edge, which a uniform mesh smooths over where a valley is narrow. So the levels were found on a 4×4×4 mesh. No band bends sharply enough near an edge to need a finer spacing there. The mesh has 36 distinct k-points. 35 valence and 6 conduction bands come within 1.2 eV of the edges, and BoltzTraP2 fitted each by a Fourier series that reaches 99 Å in real space. The density, the levels and the fit took 3131 s on 60 CPUs (AMD EPYC).

These are the levels in eV that VASP returned at those k-points, beginning with the nearest to either edge. V1 is the highest valence level and C1 the lowest conduction level.

| k | V3 | V2 | V1 | C1 | C2 | C3 |
| --- | --- | --- | --- | --- | --- | --- |
| (0, 0, 0) | 0.8359 | 0.8916 | 0.9486 | 3.5186 | 3.6575 | 3.8717 |
| (0, 0, 0.25) | 0.8361 | 0.8692 | 0.9448 | 3.5400 | 3.6667 | 3.8533 |
| (0, 0, 0.5) | 0.8170 | 0.8560 | 0.9410 | 3.5568 | 3.6779 | 3.8381 |
| (0, 0.25, 0) | 0.8237 | 0.8516 | 0.9359 | 3.5896 | 3.6994 | 3.8549 |
| (0, 0.25, −0.25) | 0.8110 | 0.8460 | 0.9317 | 3.6029 | 3.7023 | 3.8505 |
| (0, 0.25, 0.25) | 0.8218 | 0.8645 | 0.9316 | 3.6044 | 3.7092 | 3.8291 |
| (0, 0.25, 0.5) | 0.8160 | 0.8572 | 0.9284 | 3.6173 | 3.7104 | 3.8265 |
| (0, 0.5, 0) | 0.7999 | 0.8352 | 0.9265 | 3.6550 | 3.7477 | 3.8239 |
| (0.5, 0, 0.5) | 0.8264 | 0.8698 | 0.9249 | 3.6009 | 3.7004 | 3.8971 |
| (0.25, 0, 0.5) | 0.8156 | 0.8756 | 0.9243 | 3.5811 | 3.6882 | 3.8646 |
| (0.25, 0, −0.25) | 0.8217 | 0.8660 | 0.9230 | 3.5754 | 3.6758 | 3.8749 |
| (0.25, 0.25, −0.25) | 0.7810 | 0.8619 | 0.9230 | 3.6373 | 3.7105 | 3.8778 |
| (0, 0.5, 0.25) | 0.7987 | 0.8524 | 0.9207 | 3.6681 | 3.7422 | 3.8276 |
| (0.25, 0.25, 0) | 0.8110 | 0.8386 | 0.9181 | 3.6261 | 3.7134 | 3.8639 |
| (0.25, 0.25, 0.5) | 0.8068 | 0.8756 | 0.9181 | 3.6448 | 3.7161 | 3.8560 |
| (0.25, −0.25, 0.5) | 0.8313 | 0.8454 | 0.9145 | 3.6144 | 3.7094 | 3.8738 |
| (0, 0.5, 0.5) | 0.8109 | 0.8667 | 0.9138 | 3.6835 | 3.7358 | 3.8302 |
| (0.25, −0.25, −0.25) | 0.8284 | 0.8574 | 0.9117 | 3.6087 | 3.7067 | 3.8730 |
| (0.25, 0.5, −0.25) | 0.7869 | 0.8595 | 0.9111 | 3.6693 | 3.7422 | 3.8644 |
| (0.25, 0.25, 0.25) | 0.8077 | 0.8667 | 0.9103 | 3.6328 | 3.7183 | 3.8484 |
| (0.5, 0, 0.25) | 0.8304 | 0.8637 | 0.9103 | 3.5964 | 3.6985 | 3.9039 |
| (0.25, 0, 0.25) | 0.8237 | 0.8813 | 0.9099 | 3.5693 | 3.6902 | 3.8751 |
| (0.5, 0.25, 0.5) | 0.8108 | 0.8744 | 0.9096 | 3.6381 | 3.7169 | 3.9064 |
| (0.25, 0, 0) | 0.8349 | 0.8643 | 0.9085 | 3.5628 | 3.6778 | 3.8900 |
| (0.25, 0.5, 0) | 0.7925 | 0.8389 | 0.9063 | 3.6651 | 3.7395 | 3.8575 |
| (0.25, 0.5, 0.5) | 0.8031 | 0.8647 | 0.9036 | 3.6816 | 3.7331 | 3.8706 |
| (0.25, −0.25, 0.25) | 0.8355 | 0.8470 | 0.9030 | 3.6097 | 3.7059 | 3.8799 |
| (0.5, 0.25, 0.25) | 0.8232 | 0.8675 | 0.9019 | 3.6347 | 3.7176 | 3.8915 |
| (0.5, 0.25, −0.25) | 0.8100 | 0.8690 | 0.8976 | 3.6373 | 3.7122 | 3.9040 |
| (0.25, 0.5, 0.25) | 0.8168 | 0.8482 | 0.8974 | 3.6768 | 3.7307 | 3.8623 |
| (0.25, −0.25, 0) | 0.8265 | 0.8671 | 0.8967 | 3.6029 | 3.7023 | 3.8814 |
| (0.5, 0.5, 0.5) | 0.7907 | 0.8664 | 0.8952 | 3.6818 | 3.7300 | 3.9149 |
| (0.5, 0.5, 0.25) | 0.8014 | 0.8681 | 0.8844 | 3.6784 | 3.7320 | 3.8950 |
| (0.5, 0, 0) | 0.8307 | 0.8687 | 0.8843 | 3.5929 | 3.6970 | 3.9131 |
| (0.5, 0.25, 0) | 0.8238 | 0.8648 | 0.8832 | 3.6335 | 3.7147 | 3.8927 |
| (0.5, 0.5, 0) | 0.8184 | 0.8531 | 0.8831 | 3.6740 | 3.7354 | 3.8870 |

BoltzTraP2 returned 0.9486 eV for the valence band's top and 3.5186 eV for the conduction band's bottom. Their difference is a gap of 2.570 eV, against 2.556 eV in the run that relaxed the cell, which had rVV10 and other settings. The gap is left as it is, with no hybrid's correction.

A series can swing between its points, so 28 further k-points beside the edges were calculated and kept out of the fit:

| k | V1 calculated | V1 fitted | C1 calculated | C1 fitted |
| --- | --- | --- | --- | --- |
| (0.007, −0.018, −0.011) | 0.9483 | 0.9484 | 3.5191 | 3.5192 |
| (−0.039, −0.013, 0.028) | 0.9471 | 0.9472 | 3.5209 | 3.5213 |
| (−0.024, 0.048, −0.071) | 0.9454 | 0.9461 | 3.5235 | 3.5242 |
| (−0.102, 0.088, 0.057) | 0.9285 | 0.9361 | 3.5360 | 3.5369 |
| (0.007, −0.018, 0.239) | 0.9446 | 0.9447 | 3.5387 | 3.5389 |
| (−0.039, −0.013, 0.278) | 0.9441 | 0.9447 | 3.5448 | 3.5445 |
| (−0.024, 0.048, 0.179) | 0.9451 | 0.9454 | 3.5352 | 3.5353 |
| (−0.102, 0.088, 0.307) | 0.9339 | 0.9380 | 3.5591 | 3.5578 |
| (0.007, −0.018, 0.489) | 0.9409 | 0.9409 | 3.5570 | 3.5571 |
| (−0.039, −0.013, −0.472) | 0.9403 | 0.9399 | 3.5577 | 3.5577 |
| (−0.024, 0.048, 0.429) | 0.9403 | 0.9407 | 3.5580 | 3.5577 |
| (−0.102, 0.088, −0.443) | 0.9326 | 0.9339 | 3.5644 | 3.5645 |
| (0.007, 0.232, −0.011) | 0.9376 | 0.9372 | 3.5826 | 3.5828 |
| (−0.039, 0.237, 0.028) | 0.9328 | 0.9342 | 3.5823 | 3.5822 |
| (−0.024, 0.298, −0.071) | 0.9306 | 0.9308 | 3.6085 | 3.6087 |
| (−0.102, 0.338, 0.057) | 0.9218 | 0.9236 | 3.6219 | 3.6219 |
| (0.007, 0.232, 0.239) | 0.9332 | 0.9329 | 3.5973 | 3.5972 |
| (−0.039, 0.237, 0.278) | 0.9298 | 0.9319 | 3.5990 | 3.5988 |
| (−0.024, 0.298, 0.179) | 0.9296 | 0.9304 | 3.6154 | 3.6154 |
| (−0.102, 0.338, 0.307) | 0.9218 | 0.9232 | 3.6350 | 3.6354 |
| (0.257, −0.018, −0.011) | 0.9065 | 0.9069 | 3.5634 | 3.5635 |
| (0.211, −0.013, 0.028) | 0.9106 | 0.9147 | 3.5526 | 3.5530 |
| (0.226, 0.048, −0.071) | 0.9215 | 0.9188 | 3.5651 | 3.5654 |
| (0.148, 0.088, 0.057) | 0.9321 | 0.9294 | 3.5551 | 3.5556 |
| (0.257, −0.018, 0.239) | 0.9072 | 0.9081 | 3.5689 | 3.5689 |
| (0.211, −0.013, 0.278) | 0.9172 | 0.9161 | 3.5636 | 3.5637 |
| (0.226, 0.048, 0.179) | 0.9121 | 0.9124 | 3.5676 | 3.5674 |
| (0.148, 0.088, 0.307) | 0.9301 | 0.9260 | 3.5715 | 3.5716 |

Over all the bands, weighted by how near each level is to its edge, the root mean square miss is 2.7 meV. The series doesn't overshoot the calculated edges.

### Valleys and band edges

A valley is a minimum of a band's distance from the gap. Minima with a barrier of under 15 meV between them count as one valley, which is placed at a point of symmetry if it holds one, and its depth is that of its lowest point. These lie within 0.3 eV of their edge. Copies are those that symmetry makes, less any that are joined in that way, and more copies or bands hold more carriers at the same energy.

| Carriers | k | Depth (eV) | Copies | Bands |
| --- | --- | --- | --- | --- |
| holes | (0, 0, 0) | 0.000 | 1 | 1 |
| holes | (0, 0, 0) | 0.057 | 1 | 1 |
| holes | (0, 0, 0) | 0.109 | 1 | 1 |
| holes | (0, 0.5, 0.5) | 0.158 | 1 | 1 |
| holes | (0, 0, 0) | 0.181 | 1 | 1 |
| holes | (0, 0, 0.5) | 0.190 | 1 | 1 |
| holes | (0, 0, 0) | 0.259 | 1 | 1 |
| electrons | (0, 0, 0) | 0.000 | 1 | 1 |
| electrons | (0, 0, 0) | 0.139 | 1 | 1 |

The highest valence band is 0.07 eV wide among the calculated points, and the lowest conduction band 0.16 eV.

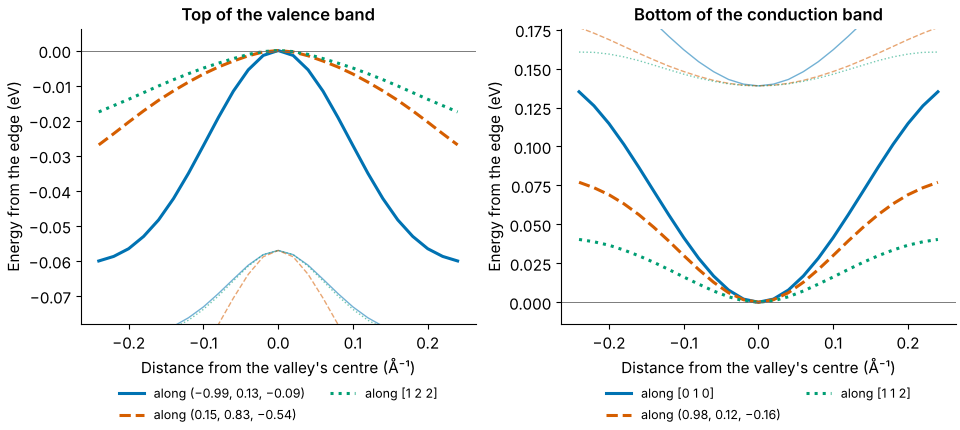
The interpolated bands of Ra2HoIn2I13 (F1) near each edge, in r²SCAN, along the three principal axes of that side's conductivity. Thick lines are the band at the edge, and thin ones any of the next three that come into view. The two panels have their own scales.

The band at the holes' edge, in eV from that edge, through k = (0, 0, 0):

| Distance (Å⁻¹) | Along (−0.99, 0.13, −0.09) | Along (0.15, 0.83, −0.54) | Along [1 2 2] |
| --- | --- | --- | --- |
| −0.24 | −0.0600 | −0.0269 | −0.0175 |
| −0.22 | −0.0587 | −0.0237 | −0.0157 |
| −0.20 | −0.0565 | −0.0204 | −0.0139 |
| −0.18 | −0.0530 | −0.0172 | −0.0120 |
| −0.16 | −0.0483 | −0.0142 | −0.0101 |
| −0.14 | −0.0422 | −0.0115 | −0.0083 |
| −0.12 | −0.0350 | −0.0090 | −0.0066 |
| −0.10 | −0.0271 | −0.0067 | −0.0050 |
| −0.08 | −0.0191 | −0.0047 | −0.0036 |
| −0.06 | −0.0116 | −0.0030 | −0.0023 |
| −0.04 | −0.0055 | −0.0015 | −0.0011 |
| −0.02 | −0.0014 | −0.0004 | −0.0003 |
| 0.00 | 0.0000 | 0.0000 | 0.0000 |
| 0.02 | −0.0014 | −0.0004 | −0.0003 |
| 0.04 | −0.0055 | −0.0015 | −0.0011 |
| 0.06 | −0.0116 | −0.0030 | −0.0023 |
| 0.08 | −0.0191 | −0.0047 | −0.0036 |
| 0.10 | −0.0271 | −0.0067 | −0.0050 |
| 0.12 | −0.0350 | −0.0090 | −0.0066 |
| 0.14 | −0.0422 | −0.0115 | −0.0083 |
| 0.16 | −0.0483 | −0.0142 | −0.0101 |
| 0.18 | −0.0530 | −0.0172 | −0.0120 |
| 0.20 | −0.0565 | −0.0204 | −0.0139 |
| 0.22 | −0.0587 | −0.0237 | −0.0157 |
| 0.24 | −0.0600 | −0.0269 | −0.0175 |

Its rise is its mean move away from the gap at ±0.04 Å⁻¹, and a parabola has m/mₑ = 3.81 eV Å² × k² over that rise. These masses are the fitted series' at this one point, and the next section's average over all the warm carriers. A rise that is smaller than the fit's miss of 2.7 meV gives only a rough one.

| Along | Rise (meV) | Mass (mₑ) |
| --- | --- | --- |
| (−0.99, 0.13, −0.09) | 5.50 | 1.1 |
| (0.15, 0.83, −0.54) | 1.50 | 4.1 |
| [1 2 2] | 1.10 | 5.5 |

The band at the electrons' edge, in eV from that edge, through k = (0, 0, 0):

| Distance (Å⁻¹) | Along [0 1 0] | Along (0.98, 0.12, −0.16) | Along [1 1 2] |
| --- | --- | --- | --- |
| −0.24 | 0.1351 | 0.0770 | 0.0403 |
| −0.22 | 0.1261 | 0.0735 | 0.0388 |
| −0.20 | 0.1147 | 0.0690 | 0.0366 |
| −0.18 | 0.1013 | 0.0632 | 0.0335 |
| −0.16 | 0.0866 | 0.0562 | 0.0298 |
| −0.14 | 0.0713 | 0.0481 | 0.0256 |
| −0.12 | 0.0561 | 0.0393 | 0.0210 |
| −0.10 | 0.0415 | 0.0300 | 0.0162 |
| −0.08 | 0.0282 | 0.0210 | 0.0116 |
| −0.06 | 0.0168 | 0.0128 | 0.0072 |
| −0.04 | 0.0078 | 0.0061 | 0.0035 |
| −0.02 | 0.0020 | 0.0016 | 0.0009 |
| 0.00 | 0.0000 | 0.0000 | 0.0000 |
| 0.02 | 0.0020 | 0.0016 | 0.0009 |
| 0.04 | 0.0078 | 0.0061 | 0.0035 |
| 0.06 | 0.0168 | 0.0128 | 0.0072 |
| 0.08 | 0.0282 | 0.0210 | 0.0116 |
| 0.10 | 0.0415 | 0.0300 | 0.0162 |
| 0.12 | 0.0561 | 0.0393 | 0.0210 |
| 0.14 | 0.0713 | 0.0481 | 0.0256 |
| 0.16 | 0.0866 | 0.0562 | 0.0298 |
| 0.18 | 0.1013 | 0.0632 | 0.0335 |
| 0.20 | 0.1147 | 0.0690 | 0.0366 |
| 0.22 | 0.1261 | 0.0735 | 0.0388 |
| 0.24 | 0.1351 | 0.0770 | 0.0403 |

Its rises and masses are found in the same way.

| Along | Rise (meV) | Mass (mₑ) |
| --- | --- | --- |
| [0 1 0] | 7.80 | 0.78 |
| (0.98, 0.12, −0.16) | 6.10 | 1.0 |
| [1 1 2] | 3.50 | 1.7 |

### Effective masses

The mass that counts for conduction averages over every valley and band that the carriers occupy. With one time τ between collisions, σ = ne²τ/m, so the calculated σ/τ and n give the tensor 1/m without any knowledge of τ.

For holes at 300 K, BoltzTraP2 returned these densities and conductivities, with σ/τ in 10¹⁶ S/(m s):

| Fermi level into the band (eV) | Holes per cm³ | xx | xy | xz | yy | yz | zz |
| --- | --- | --- | --- | --- | --- | --- | --- |
| −0.270 | 1.18×10¹⁶ | 0.0040 | −0.0003 | 0.0002 | 0.0014 | −0.0004 | 0.0011 |
| −0.250 | 2.57×10¹⁶ | 0.0086 | −0.0007 | 0.0005 | 0.0030 | −0.0008 | 0.0023 |
| −0.230 | 5.57×10¹⁶ | 0.0187 | −0.0015 | 0.0010 | 0.0064 | −0.0017 | 0.0049 |
| −0.210 | 1.21×10¹⁷ | 0.0406 | −0.0031 | 0.0022 | 0.0139 | −0.0037 | 0.0107 |
| −0.190 | 2.61×10¹⁷ | 0.0880 | −0.0068 | 0.0048 | 0.0302 | −0.0081 | 0.0233 |
| −0.170 | 5.67×10¹⁷ | 0.1906 | −0.0148 | 0.0105 | 0.0654 | −0.0175 | 0.0504 |
| −0.150 | 1.23×10¹⁸ | 0.4126 | −0.0319 | 0.0227 | 0.1416 | −0.0379 | 0.1091 |
| −0.130 | 2.66×10¹⁸ | 0.8921 | −0.0689 | 0.0490 | 0.3064 | −0.0821 | 0.2362 |
| −0.110 | 5.74×10¹⁸ | 1.9227 | −0.1481 | 0.1055 | 0.6610 | −0.1774 | 0.5103 |
| −0.090 | 1.24×10¹⁹ | 4.1172 | −0.3153 | 0.2253 | 1.4188 | −0.3818 | 1.0983 |
| −0.070 | 2.65×10¹⁹ | 8.6957 | −0.6574 | 0.4725 | 3.0116 | −0.8152 | 2.3447 |
| −0.050 | 5.60×10¹⁹ | 17.8513 | −1.3127 | 0.9556 | 6.2499 | −1.7123 | 4.9219 |

Between those rows, the 1.0×10¹⁷ holes per cm³ of a net doping of 10¹⁷ have this σ/τ, in the same unit:

```
    0.033654    -0.002606     0.001852
   -0.002606     0.011547    -0.003091
    0.001852    -0.003091     0.008894
```

Dividing by ne²/mₑ = 0.2818, also in that unit, gives 1/m in 1/mₑ:

```
    0.11943    -0.00925     0.00657
   -0.00925     0.04098    -0.01097
    0.00657    -0.01097     0.03156
```

Its principal masses are 8.3 along (0.99, −0.13, 0.09), 22 along (0.15, 0.83, −0.54) and over 30 along [1 2 2]. The conductivity mass of grains side by side is their harmonic mean, 15.6 mₑ. The Fermi level lies 0.215 eV from the edge, inside the gap, where one parabolic band of free electrons would hold 6.17×10¹⁵ per cm³. The density-of-states mass is therefore (1.00×10¹⁷/6.17×10¹⁵)^(2/3) = 6.40 mₑ.

With four different tenths of the k-points left out of the fit, though never the two at the edges, the conductivity mass is 15.36, 16.34, 15.66 and 15.78. Its largest change, 0.71 mₑ, is taken as the error from the sampling.

For electrons at 300 K, BoltzTraP2 returned these densities and conductivities, with σ/τ in 10¹⁶ S/(m s):

| Fermi level into the band (eV) | Electrons per cm³ | xx | xy | xz | yy | yz | zz |
| --- | --- | --- | --- | --- | --- | --- | --- |
| −0.220 | 1.42×10¹⁶ | 0.0107 | −0.0024 | −0.0010 | 0.0278 | −0.0014 | 0.0033 |
| −0.200 | 3.07×10¹⁶ | 0.0232 | −0.0051 | −0.0023 | 0.0602 | −0.0030 | 0.0071 |
| −0.180 | 6.66×10¹⁶ | 0.0504 | −0.0112 | −0.0049 | 0.1304 | −0.0064 | 0.0154 |
| −0.160 | 1.44×10¹⁷ | 0.1091 | −0.0242 | −0.0106 | 0.2826 | −0.0139 | 0.0333 |
| −0.140 | 3.13×10¹⁷ | 0.2363 | −0.0524 | −0.0229 | 0.6120 | −0.0300 | 0.0720 |
| −0.120 | 6.77×10¹⁷ | 0.5109 | −0.1135 | −0.0494 | 1.3243 | −0.0649 | 0.1556 |
| −0.100 | 1.46×10¹⁸ | 1.1017 | −0.2458 | −0.1064 | 2.8597 | −0.1399 | 0.3350 |
| −0.080 | 3.15×10¹⁸ | 2.3616 | −0.5313 | −0.2273 | 6.1492 | −0.2999 | 0.7152 |
| −0.060 | 6.75×10¹⁸ | 4.9995 | −1.1451 | −0.4773 | 13.1042 | −0.6352 | 1.5013 |
| −0.040 | 1.43×10¹⁹ | 10.3214 | −2.4518 | −0.9688 | 27.4248 | −1.3124 | 3.0463 |
| −0.020 | 2.94×10¹⁹ | 20.3280 | −5.1795 | −1.8441 | 55.4748 | −2.5900 | 5.8030 |
| 0.000 | 5.80×10¹⁹ | 37.0011 | −10.6564 | −3.1479 | 105.9710 | −4.7371 | 9.9678 |

Between those rows, the 1.0×10¹⁷ electrons per cm³ of a net doping of 10¹⁷ have this σ/τ, in the same unit:

```
    0.0756    -0.0168    -0.0073
   -0.0168     0.1958    -0.0096
   -0.0073    -0.0096     0.0231
```

Dividing by ne²/mₑ = 0.2818, also in that unit, gives 1/m in 1/mₑ:

```
    0.268    -0.059    -0.026
   -0.059     0.695    -0.034
   -0.026    -0.034     0.082
```

Its principal masses are 1.4 along [0 1 0], 3.8 along (0.98, 0.12, −0.16) and 13 along [1 1 2]. The conductivity mass of grains side by side is their harmonic mean, 2.87 mₑ. The Fermi level lies 0.169 eV from the edge, inside the gap, where one parabolic band of free electrons would hold 3.56×10¹⁶ per cm³. The density-of-states mass is therefore (1.00×10¹⁷/3.56×10¹⁶)^(2/3) = 1.99 mₑ.

With four different tenths of the k-points left out of the fit, though never the two at the edges, the conductivity mass is 2.869, 2.876, 2.871 and 2.872. Its largest change, 0.0050 mₑ, is taken as the error from the sampling. BoltzTraP2's four fits and sums, for both carriers, took 15 s on 4 CPUs (AMD EPYC).

Hotter carriers reach further from the edge, where a band is no longer a parabola and other valleys begin:

| Carriers | T (K) | Lightest | Middle | Heaviest | Conductivity mass | Density-of-states mass |
| --- | --- | --- | --- | --- | --- | --- |
| holes | 300 | 8.25 | 21.5 | over 30 | 15.6 | 6.40 |
| holes | 600 | 19.3 | over 30 | over 30 | over 30 | 5.78 |
| holes | 900 | over 30 | over 30 | over 30 | over 30 | 5.29 |
| electrons | 300 | 1.42 | 3.77 | 13.3 | 2.87 | 1.99 |
| electrons | 600 | 2.56 | 9.80 | over 30 | 5.78 | 2.33 |
| electrons | 900 | 4.13 | 17.6 | over 30 | 9.57 | 2.39 |

### The undoped crystal

A band holds carriers as N = 2(m kT/2πħ²)^(3/2) levels at its edge would, with m the density-of-states mass above. Heat then excites nᵢ = √(N_c N_v) exp(−E_g/2kT) of each kind. The gap is 2.570 eV, as these bands have it, with no hybrid's correction, which may make nᵢ too high, and is kept at its value for atoms at rest.

| T (K) | N_c (per cm³) | N_v (per cm³) | E_g/2kT | nᵢ (per cm³) | Fermi level above the valence top (eV) |
| --- | --- | --- | --- | --- | --- |
| 300 | 7.04×10¹⁹ | 4.07×10²⁰ | 49.71 | 0.0438 | 1.308 |
| 600 | 2.53×10²⁰ | 9.86×10²⁰ | 24.85 | 8.03×10⁹ | 1.320 |
| 900 | 4.83×10²⁰ | 1.59×10²¹ | 16.57 | 5.58×10¹³ | 1.331 |

### Limits

A mass's error bar is its largest change when a tenth of the k-points is left out of the fit. That covers the sampling alone, and not the functional or the model. Along (0.98, 0.12, −0.16) and [1 1 2] the electrons' mass is over 3, so their motion that way would be by hopping, and band transport's values along it aren't to be believed. Spin–orbit coupling is left out of F1-1, though heavy elements make up much of a band edge in the run that relaxed the cell, so that side's mass is uncertain. The 4f electrons are held in the core, so their levels and moments, which may trap or scatter carriers, are left out. No Boltzmann mobility is given for holes. The holes' conductivity mass is over 3 electron masses, so they would go only about an atomic spacing between collisions, and band transport doesn't describe them. No Boltzmann mobility is given for electrons. It would need the static permittivity and the elastic constants of this cell from DFT. Whether the crystal can be doped is a question for its defects.

## Thermoelectric transport in Ra2HoIn2I13 (F1)

The bands are VASP's, in r²SCAN, with a Hubbard U where the polymorph has one.

The values are those of state F1-1, which stands for the polymorph. The bands, and any rates of scattering, are those of the calculation of the carriers.

### From the bands alone

The Seebeck coefficient S is the mean entropy that a carrier takes with it, over its charge. It depends on how the time between collisions changes with energy, and not on its size, so with few carriers, all of one kind, the bands nearly settle it. Rigid bands are filled to each doping. Two simple models show how much it hangs on the scattering: one time for all carriers, and a rate in proportion to the density of states, as sound waves give. σ/τ is the conductivity for each second of that one time. A mean S is tr(σS)/tr σ, in which each direction counts by its conductivity, so off-diagonal terms can put it outside the three entries shown. The second model's rate can turn the sign of S, which is that model's doing and no prediction. Where heat excites about as many carriers as the doping gives, electrons and holes cancel in S, which then hangs on the gap and on the ratio of their times.

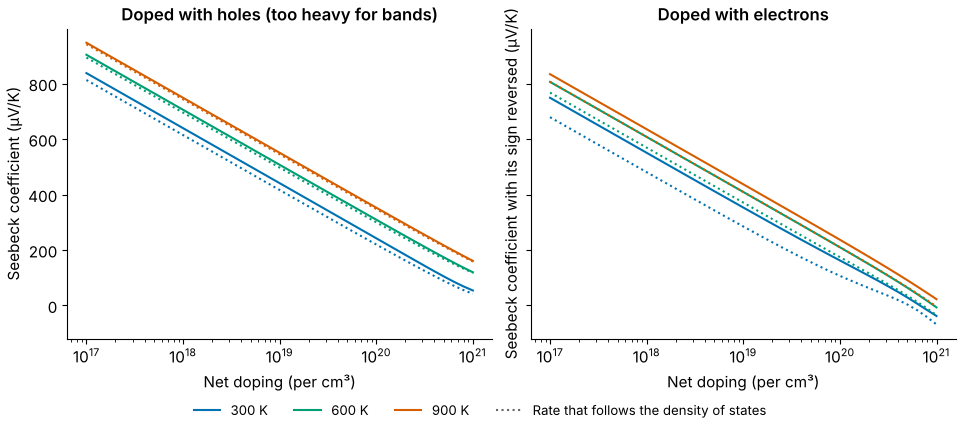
The Seebeck coefficient of Ra2HoIn2I13 (F1) from its bands alone, for grains side by side. Solid lines give every carrier the same time between collisions, and dotted ones a rate of scattering in proportion to the density of states. Where the carriers are too heavy for bands, the values are only formal.

With holes, which are too heavy for band transport, so that these are formal values, BoltzTraP2's sums give the following, with S in μV/K:

| T (K) | Net doping per cm³ | Fermi level into the band (eV) | S xx | S yy | S zz | Mean S | Mean S in the second model | σ/τ (S/(m s)) |
| --- | --- | --- | --- | --- | --- | --- | --- | --- |
| 300 | 10¹⁷ | −0.215 | +820 | +861 | +879 | +838 | +813 | 1.80×10¹⁴ |
| 300 | 3×10¹⁷ | −0.186 | +725 | +767 | +785 | +743 | +718 | 5.41×10¹⁴ |
| 300 | 10¹⁸ | −0.155 | +621 | +663 | +681 | +640 | +615 | 1.80×10¹⁵ |
| 300 | 3×10¹⁸ | −0.127 | +527 | +568 | +586 | +545 | +520 | 5.40×10¹⁵ |
| 300 | 10¹⁹ | −0.096 | +423 | +465 | +482 | +441 | +416 | 1.79×10¹⁶ |
| 300 | 3×10¹⁹ | −0.067 | +328 | +371 | +387 | +346 | +322 | 5.29×10¹⁶ |
| 300 | 10²⁰ | −0.034 | +222 | +269 | +282 | +242 | +220 | 1.67×10¹⁷ |
| 300 | 3×10²⁰ | −0.001 | +123 | +181 | +183 | +148 | +129 | 4.33×10¹⁷ |
| 300 | 10²¹ | +0.048 | +13 | +102 | +74 | +54 | +42 | 8.91×10¹⁷ |
| 600 | 10¹⁷ | −0.475 | +880 | +938 | +928 | +904 | +894 | 9.35×10¹³ |
| 600 | 3×10¹⁷ | −0.419 | +786 | +843 | +833 | +809 | +799 | 2.80×10¹⁴ |
| 600 | 10¹⁸ | −0.356 | +682 | +740 | +729 | +706 | +696 | 9.34×10¹⁴ |
| 600 | 3×10¹⁸ | −0.300 | +587 | +645 | +635 | +611 | +601 | 2.80×10¹⁵ |
| 600 | 10¹⁹ | −0.237 | +483 | +541 | +531 | +507 | +497 | 9.31×10¹⁵ |
| 600 | 3×10¹⁹ | −0.180 | +389 | +447 | +436 | +413 | +403 | 2.77×10¹⁶ |
| 600 | 10²⁰ | −0.116 | +285 | +344 | +332 | +309 | +300 | 8.99×10¹⁶ |
| 600 | 3×10²⁰ | −0.055 | +191 | +251 | +237 | +216 | +208 | 2.50×10¹⁷ |
| 600 | 10²¹ | +0.024 | +95 | +152 | +136 | +120 | +118 | 6.55×10¹⁷ |
| 900 | 10¹⁷ | −0.750 | +927 | +972 | +968 | +947 | +942 | 6.59×10¹³ |
| 900 | 3×10¹⁷ | −0.665 | +833 | +877 | +873 | +853 | +847 | 1.98×10¹⁴ |
| 900 | 10¹⁸ | −0.571 | +729 | +774 | +769 | +749 | +743 | 6.58×10¹⁴ |
| 900 | 3×10¹⁸ | −0.486 | +634 | +679 | +675 | +654 | +649 | 1.97×10¹⁵ |
| 900 | 10¹⁹ | −0.393 | +530 | +575 | +571 | +551 | +545 | 6.57×10¹⁵ |
| 900 | 3×10¹⁹ | −0.307 | +436 | +480 | +476 | +456 | +451 | 1.96×10¹⁶ |
| 900 | 10²⁰ | −0.212 | +333 | +377 | +373 | +353 | +348 | 6.43×10¹⁶ |
| 900 | 3×10²⁰ | −0.123 | +240 | +282 | +279 | +259 | +255 | 1.84×10¹⁷ |
| 900 | 10²¹ | −0.013 | +144 | +179 | +178 | +161 | +158 | 5.31×10¹⁷ |

With four different tenths of the k-points left out of the fit, the mean S at 300 K and 10¹⁹ holes per cm³ is +438.8, +439.2, +440.2 and +442.5.

With electrons, BoltzTraP2's sums give the following, with S in μV/K:

| T (K) | Net doping per cm³ | Fermi level into the band (eV) | S xx | S yy | S zz | Mean S | Mean S in the second model | σ/τ (S/(m s)) |
| --- | --- | --- | --- | --- | --- | --- | --- | --- |
| 300 | 10¹⁷ | −0.169 | −721 | −765 | −689 | −749 | −679 | 9.82×10¹⁴ |
| 300 | 3×10¹⁷ | −0.141 | −627 | −670 | −594 | −654 | −584 | 2.94×10¹⁵ |
| 300 | 10¹⁸ | −0.110 | −523 | −566 | −491 | −551 | −481 | 9.80×10¹⁵ |
| 300 | 3×10¹⁸ | −0.081 | −428 | −472 | −396 | −456 | −387 | 2.93×10¹⁶ |
| 300 | 10¹⁹ | −0.050 | −325 | −369 | −293 | −353 | −285 | 9.62×10¹⁶ |
| 300 | 3×10¹⁹ | −0.019 | −231 | −276 | −201 | −261 | −196 | 2.77×10¹⁷ |
| 300 | 10²⁰ | +0.018 | −129 | −175 | −104 | −162 | −107 | 8.18×10¹⁷ |
| 300 | 3×10²⁰ | +0.061 | −33 | −80 | −33 | −74 | −38 | 1.83×10¹⁸ |
| 300 | 10²¹ | +0.138 | +55 | +40 | +5 | +38 | +68 | 2.13×10¹⁸ |
| 600 | 10¹⁷ | −0.405 | −785 | −812 | −778 | −806 | −768 | 4.88×10¹⁴ |
| 600 | 3×10¹⁷ | −0.348 | −690 | −717 | −683 | −712 | −673 | 1.46×10¹⁵ |
| 600 | 10¹⁸ | −0.286 | −586 | −613 | −579 | −608 | −569 | 4.87×10¹⁵ |
| 600 | 3×10¹⁸ | −0.229 | −492 | −519 | −485 | −513 | −475 | 1.46×10¹⁶ |
| 600 | 10¹⁹ | −0.166 | −388 | −415 | −381 | −409 | −371 | 4.82×10¹⁶ |
| 600 | 3×10¹⁹ | −0.108 | −293 | −320 | −287 | −314 | −277 | 1.42×10¹⁷ |
| 600 | 10²⁰ | −0.042 | −189 | −214 | −186 | −210 | −174 | 4.37×10¹⁷ |
| 600 | 3×10²⁰ | +0.026 | −93 | −114 | −99 | −112 | −81 | 1.06×10¹⁸ |
| 600 | 10²¹ | +0.127 | −11 | +13 | −23 | +7 | +35 | 1.64×10¹⁸ |
| 900 | 10¹⁷ | −0.658 | −830 | −834 | −829 | −834 | −806 | 2.95×10¹⁴ |
| 900 | 3×10¹⁷ | −0.573 | −735 | −739 | −734 | −739 | −712 | 8.84×10¹⁴ |
| 900 | 10¹⁸ | −0.479 | −631 | −636 | −631 | −636 | −608 | 2.94×10¹⁵ |
| 900 | 3×10¹⁸ | −0.394 | −537 | −541 | −536 | −541 | −513 | 8.82×10¹⁵ |
| 900 | 10¹⁹ | −0.300 | −433 | −437 | −432 | −437 | −410 | 2.92×10¹⁶ |
| 900 | 3×10¹⁹ | −0.214 | −339 | −342 | −338 | −342 | −315 | 8.62×10¹⁶ |
| 900 | 10²⁰ | −0.117 | −235 | −236 | −236 | −237 | −210 | 2.71×10¹⁷ |
| 900 | 3×10²⁰ | −0.022 | −144 | −136 | −146 | −139 | −113 | 6.88×10¹⁷ |
| 900 | 10²¹ | +0.110 | −67 | −10 | −65 | −23 | +4 | 1.27×10¹⁸ |

With four different tenths of the k-points left out of the fit, the mean S at 300 K and 10¹⁹ electrons per cm³ is −353.2, −353.4, −353.2 and −354.3.

### Limits

The error bar on a Seebeck coefficient from the bands alone is its largest change when a tenth of the k-points is left out of the fit. That covers the sampling alone, and not the functional or the model. Along (0.98, 0.12, −0.16) and [1 1 2] the electrons' mass is over 3, so their motion that way would be by hopping, and band transport's values along it aren't to be believed. Spin–orbit coupling is left out of F1-1, though heavy elements make up much of a band edge in the run that relaxed the cell, so that side's mass is uncertain. The 4f electrons are held in the core, so their levels and moments, which may trap or scatter carriers, are left out. No power factor is given for holes. The holes' conductivity mass is over 3 electron masses, so they would go only about an atomic spacing between collisions, and band transport doesn't describe them. No power factor is given for electrons. It would need the static permittivity and the elastic constants of this cell from DFT. The holes are so heavy that they may hop, and the Seebeck coefficient of a band then doesn't apply. The bands are taken as rigid, and as they are at 0 K. Whether the crystal can be doped so far, or survives these temperatures, isn't decided here.
